# Simulated properties of Na4MnSiPt2Pb4CSeF36, polymorph F3 (part 1 of 6)

The nominal charges in Na4MnSiPt2Pb4CSeF36 are Na +1, Mn +4, Si +4, Pt +4, Pb +2, C +4, Se +4 and F -1. A structure search gave the polymorphs and their orderings their names. “The learned potential” is the interatomic potential of that search. PET-MAD and PET-OMat are open learned potentials, and are named wherever they're used. Our DFT code, like VASP, is a plane-wave DFT code. These logs supplement a report on the compound, whose other calculations supply the inputs that aren't derived here.

F3-1, one ordering of polymorph F3, as relaxed in r²SCAN+rVV10 with no U, in fractional coordinates:
P1; a 7.589, b 9.912, c 10.294, α 83.6, β 73.6, γ 69.4
Na 0.488 0.227 0.261
Na 0.663 0.132 0.675
Na 0.397 0.856 0.353
Na 0.025 0.494 0.511
Mn 0.856 0.886 0.400
Si 0.549 0.488 0.475
Pt 0.492 0.036 0.000
Pt 0.186 0.106 0.614
Pb 0.570 0.783 0.716
Pb 0.970 0.208 0.301
Pb 0.197 0.531 0.775
Pb 0.009 0.928 0.990
C 0.686 0.460 0.956
Se 0.060 0.557 0.163
F 0.702 0.933 0.849
F 0.591 0.368 0.356
F 0.301 0.143 0.156
F 0.510 0.602 0.603
F 0.606 0.444 0.861
F 0.635 0.840 0.459
F 0.876 0.393 0.917
F 0.078 0.933 0.342
F 0.940 0.164 0.567
F 0.228 0.656 0.127
F 0.432 0.046 0.663
F 0.240 0.438 0.043
F 0.187 0.424 0.286
F 0.263 0.728 0.827
F 0.912 0.618 0.709
F 0.966 0.122 0.110
F 0.303 0.526 0.515
F 0.661 0.116 0.051
F 0.337 0.942 0.944
F 0.792 0.452 0.448
F 0.996 0.701 0.406
F 0.555 0.355 0.595
F 0.438 0.198 0.875
F 0.857 0.865 0.228
F 0.044 0.098 0.803
F 0.549 0.876 0.127
F 0.535 0.621 0.362
F 0.142 0.308 0.638
F 0.717 0.078 0.389
F 0.612 0.403 0.072
F 0.838 0.908 0.575
F 0.646 0.599 0.973
F 0.310 0.114 0.421
F 0.923 0.430 0.159
F 0.241 0.902 0.590
F 0.972 0.647 0.012
Na has 6 or 7 F at 2.18–2.66 Å; Mn has 6 F at 1.77–1.83 Å; Si has 6 F at 1.65–1.72 Å; Pt has 6 F at 1.93–1.96 Å; Pb has 4 to 9 F at 2.24–2.95 Å (uncounted ones from 2.69); Se has 5 F at 1.74–1.92 Å; C has 4 F at 1.32–1.34 Å.
By those neighbours, the Na polyhedra share corners with one another and form isolated groups; no two Mn share an anion; no two Si share an anion; no two Pt share an anion; the Pb polyhedra share corners and edges with one another and form chains; no two Se share an anion; no two C share an anion. All the bonds between cations and anions together form a three-dimensional network.

A calculation below may use another cell or other axes, or relax the structure again.

## Magnetism of Na4MnSiPt2Pb4CSeF36, polymorph F3

The report has this polymorph's magnetic study, which fixed its Hubbard U as follows.

Our DFT code, linear response in r²SCAN+U, polymorph F3, in a first state, with U in = Mn 4.0 eV, Pt 4.0 eV, cell repeated 1×1×1
Crystal: 50 atoms, lattice volume = 695.516 Å³
Mn (atom 42 and its equivalents): n₀ = 4.7016, χ₀ = -0.2678 eV⁻¹, χ = -0.1083 eV⁻¹, U = 5.496 eV
Pt (atom 44 and its equivalents): n₀ = 7.6509, χ₀ = -0.1886 eV⁻¹, χ = -0.1155 eV⁻¹, U = 3.358 eV
Pt (atom 45 and its equivalents): n₀ = 7.6341, χ₀ = -0.1849 eV⁻¹, χ = -0.1147 eV⁻¹, U = 3.312 eV

Our DFT code, linear response in r²SCAN+U, polymorph F3, in the lowest state of that study, with U in = Mn 5.5 eV, Pt 3.33 eV, cell repeated 1×1×1
Crystal: 50 atoms, lattice volume = 695.516 Å³
Mn (atom 42 and its equivalents): n₀ = 4.6695, χ₀ = -0.2549 eV⁻¹, χ = -0.1054 eV⁻¹, U = 5.569 eV
Pt (atom 44 and its equivalents): n₀ = 7.6538, χ₀ = -0.1891 eV⁻¹, χ = -0.1160 eV⁻¹, U = 3.335 eV
Pt (atom 45 and its equivalents): n₀ = 7.6372, χ₀ = -0.1854 eV⁻¹, χ = -0.1152 eV⁻¹, U = 3.290 eV

U by element, polymorph F3. The U used comes from the state before the last search, as the mean over that element's sites, and the last column is how far it moves when recalculated in that search's lowest state
element  U used (eV)  from             change (eV)
Mn       5.5          linear response  0.07
Pt       3.33         linear response  -0.02

## Charges and bonding of Na4MnSiPt2Pb4CSeF36 in polymorph F3

Values are weighted means over 2 orderings of this polymorph, ordering F3-1 (P1) (84%) and ordering F3-5 (P1) (16%), which together stand for 100% of its weight at 300 K. Each one's share includes the orderings that it stands for, which have no DFT of their own.

Bader's analysis divides space at the surfaces across which the electron density has no gradient, so that each nucleus has a basin. The basins were found in the density of all electrons, rebuilt from the projector-augmented waves, with the weights of Yu and Trinkle in critic2. The smooth valence density was then added up in them, since a grid can't resolve the cusps at the nuclei.

### Ordering F3-1 (P1)

The cell has 50 atoms, and these vectors in Å, which fix the axes x, y and z and all fractional coordinates: a₁ = (7.5885, 0.0354, -0.0064); a₂ = (3.4363, 9.2968, 0.0204); a₃ = (2.9084, 0.1230, 9.8735). The density is that of r²SCAN+rVV10 in VASP at 600 eV, on a 3×2×2 mesh of k-points, and is tabulated on a grid of 128×180×180 points. A Hubbard U − J of 2.5 eV on the d shell of Mn is added, as calculated in VASP for this composition, chosen within the range tried to match HSE06's moment, and the structure is kept as it was relaxed, without a U and with the relaxation's own spins. The spins are parallel, as in the relaxation, which need not be the lowest order.

```
       N       E                     dE             d eps       ncg     rms          rms(c)
DAV:   1     0.116838415032E+05    0.11684E+05   -0.18203E+05  8464   0.249E+03
DAV:   2     0.253661439381E+04   -0.91472E+04   -0.86467E+04  9944   0.122E+03
DAV:   3    -0.231117238997E+03   -0.27677E+04   -0.25684E+04 12480   0.683E+02
DAV:   4    -0.755564550376E+03   -0.52445E+03   -0.50480E+03 15608   0.337E+02
DAV:   5    -0.797487293946E+03   -0.41923E+02   -0.40003E+02 15592   0.101E+02
DAV:   6    -0.801362390473E+03   -0.38751E+01   -0.37336E+01 14848   0.264E+01    0.879E+01
DAV:   7    -0.617018534505E+03    0.18434E+03   -0.90232E+01 13944   0.569E+01    0.591E+01
DAV:   8    -0.607449284418E+03    0.95693E+01   -0.55492E+01 15008   0.482E+01    0.456E+01
DAV:   9    -0.608362609437E+03   -0.91333E+00   -0.70067E+00 14872   0.158E+01    0.450E+01
DAV:  10    -0.609855548533E+03   -0.14929E+01   -0.38209E+00 15232   0.152E+01    0.212E+01
DAV:  11    -0.608275070931E+03    0.15805E+01   -0.47179E+00 15024   0.260E+01    0.595E+00
DAV:  12    -0.608306617011E+03   -0.31546E-01   -0.96264E-01 14296   0.443E+00    0.282E+00
DAV:  13    -0.608292803599E+03    0.13813E-01   -0.13791E-01 15536   0.283E+00    0.132E+00
DAV:  14    -0.608292083293E+03    0.72031E-03   -0.24880E-02 14440   0.778E-01    0.119E+00
DAV:  15    -0.608291704084E+03    0.37921E-03   -0.39381E-03 14928   0.480E-01    0.906E-01
DAV:  16    -0.608290406115E+03    0.12980E-02   -0.35919E-03 14672   0.549E-01    0.478E-01
DAV:  17    -0.608290185940E+03    0.22018E-03   -0.25353E-03 14984   0.307E-01    0.221E-01
DAV:  18    -0.608289884965E+03    0.30097E-03   -0.68664E-04 14096   0.212E-01    0.186E-01
DAV:  19    -0.608289695799E+03    0.18917E-03   -0.26902E-04 13088   0.170E-01    0.661E-02
DAV:  20    -0.608289681703E+03    0.14096E-04   -0.30425E-04 13816   0.107E-01    0.282E-02
DAV:  21    -0.608289677138E+03    0.45647E-05   -0.76986E-05  8432   0.599E-02
   1 F= -.60828968E+03 E0= -.60828968E+03  d E =-.188673-115  mag=     2.9999
```

This is critic2's table, with the atoms in order of atomic number. Volumes are in bohr³, each of 0.14818 Å³. The last column has the valence electrons in each basin, and the columns cp, ncp and mult, which label the sites, aren't used. Nor are Pop and Lap, the sums of the whole density and its Laplacian, which the cusps spoil.

```
* Integrated atomic properties
# Integrable properties 1 to 4
# Id   cp   ncp   Name  Z   mult     Volume            Pop             Lap          electrons
  1    1    1      C    6   --   1.15865769E+01  3.36209455E+00 -4.06054806E-02  1.35827092E+00
  2    2    2      F    9   --   1.01712063E+02  9.67188359E+00 -2.52528621E+00  7.62702083E+00
  3    3    3      F    9   --   9.48986582E+01  9.86528323E+00  3.81043478E-02  7.84985162E+00
  4    4    4      F    9   --   8.93641760E+01  9.62653192E+00  1.38090293E-01  7.63655326E+00
  5    5    5      F    9   --   8.87575019E+01  9.82620389E+00  1.13408680E+00  7.85043597E+00
  6    6    6      F    9   --   1.06109942E+02  9.66948476E+00  2.39512606E+00  7.67449027E+00
  7    7    7      F    9   --   8.93141836E+01  9.65679266E+00  6.61128116E-01  7.67213741E+00
  8    8    8      F    9   --   9.72875601E+01  9.74140722E+00 -1.73710742E-01  7.65931256E+00
  9    9    9      F    9   --   1.02618860E+02  9.68780769E+00 -6.46441067E-02  7.68932827E+00
  10   10   10     F    9   --   9.54745256E+01  9.61494846E+00 -9.07371432E-01  7.62786593E+00
  11   11   11     F    9   --   1.12900285E+02  9.70086335E+00  4.96994472E-01  7.63624048E+00
  12   12   12     F    9   --   8.65498017E+01  9.60275729E+00  5.85576704E+00  7.63678441E+00
  13   13   13     F    9   --   8.82882258E+01  9.60829192E+00  2.56851201E-02  7.60424140E+00
  14   14   14     F    9   --   1.00311691E+02  9.68692518E+00 -9.21500650E-01  7.69344756E+00
  15   15   15     F    9   --   1.02313361E+02  9.78966370E+00  3.23851171E+00  7.77466992E+00
  16   16   16     F    9   --   1.14181132E+02  9.77790655E+00  3.09801775E-01  7.78258016E+00
  17   17   17     F    9   --   1.06230234E+02  9.74928102E+00 -4.79693234E-01  7.75558145E+00
  18   18   18     F    9   --   9.45720522E+01  9.82812888E+00  8.10417510E-01  7.84074762E+00
  19   19   19     F    9   --   9.43288703E+01  9.60701081E+00  1.84440947E+00  7.61288850E+00
  20   20   20     F    9   --   9.35337338E+01  9.65171210E+00 -1.18929636E+01  7.64567062E+00
  21   21   21     F    9   --   9.39285841E+01  9.83724445E+00  1.46904790E+00  7.85577535E+00
  22   22   22     F    9   --   9.78850617E+01  9.64082590E+00  1.80662847E-01  7.64720257E+00
  23   23   23     F    9   --   9.98561636E+01  9.93471288E+00 -2.79069812E+00  7.85378038E+00
  24   24   24     F    9   --   1.12741920E+02  9.60239631E+00 -2.09805081E+00  7.62154233E+00
  25   25   25     F    9   --   9.15893411E+01  9.66131960E+00  5.57341000E-01  7.67096092E+00
  26   26   26     F    9   --   1.08641000E+02  9.57953539E+00  3.27422636E-01  7.61543780E+00
  27   27   27     F    9   --   1.16957844E+02  9.63042938E+00 -2.42291650E-01  7.60883729E+00
  28   28   28     F    9   --   1.18033018E+02  9.83870573E+00  2.03659942E-01  7.84788249E+00
  29   29   29     F    9   --   1.08572326E+02  9.63664473E+00 -1.02932489E+00  7.64052542E+00
  30   30   30     F    9   --   9.47405879E+01  9.76215201E+00 -4.25249333E-01  7.69391507E+00
  31   31   31     F    9   --   9.45365193E+01  9.65857996E+00 -2.03718337E-01  7.66483617E+00
  32   32   32     F    9   --   9.54192979E+01  9.62564136E+00  6.27221272E-01  7.66073497E+00
  33   33   33     F    9   --   1.00442556E+02  9.67999662E+00 -3.93558953E-01  7.66649119E+00
  34   34   34     F    9   --   9.78920874E+01  9.62638421E+00 -2.53156166E-01  7.64554445E+00
  35   35   35     F    9   --   9.39807147E+01  9.66090177E+00  5.39096959E-01  7.67317320E+00
  36   36   36     F    9   --   1.03941161E+02  9.59855211E+00 -2.66816421E+00  7.60869708E+00
  37   37   37     F    9   --   9.44153769E+01  9.65331853E+00 -4.94411515E+00  7.66956341E+00
  38   38   38     Na   11  --   5.88829115E+01  1.00853171E+01  4.10001222E-01  6.08545220E+00
  39   39   39     Na   11  --   5.72196195E+01  1.00419562E+01 -9.62489561E-01  6.09345285E+00
  40   40   40     Na   11  --   6.00744441E+01  1.00672871E+01 -4.33106712E-01  6.08681183E+00
  41   41   41     Na   11  --   5.44792827E+01  1.02115420E+01 -2.08607143E+00  6.10188936E+00
  42   42   42     Si   14  --   1.59392994E+01  1.05187327E+01 -1.51426814E+00  6.53807437E-01
  43   43   43     Mn   25  --   4.14223597E+01  2.21918125E+01 -1.50002024E+00  1.27212228E+01
  44   44   44     Se   34  --   7.76290011E+01  3.09931639E+01 -1.37813712E-01  3.60468223E+00
  45   45   45     Pt   78  --   8.46654808E+01  7.58480078E+01 -3.80674310E+00  1.60140772E+01
  46   46   46     Pt   78  --   8.34983317E+01  7.38211767E+01  6.80562721E+00  1.59913869E+01
  47   47   47     Pb   82  --   1.38744307E+02  1.11452539E+02 -3.70431505E+00  1.43359092E+01
  48   48   48     Pb   82  --   1.30561352E+02  7.83235881E+01  6.53849245E-01  1.43475953E+01
  49   49   49     Pb   82  --   1.55238786E+02  7.55022619E+01 -1.05009132E+00  1.43626119E+01
  50   50   50     Pb   82  --   1.41313576E+02  8.26510000E+01  1.85269694E+01  1.43280849E+01
------------------------------------------------------------------------------------------------
  Sum                            4.69357574E+03  9.54060705E+02 -7.44826423E-11  4.09000003E+02
```

critic2 took 13.5 s, reading the grids included, with 16 threads (Intel(R) Xeon(R) Processor).

The basins hold 409.000 of the cell's 409 valence electrons, and fill 695.52 of its 695.52 Å³. An atom's charge is the valence count that the calculation gives it, less the electrons N in its basin. Its radius is that of a sphere of the basin's volume.

The moments are sums of VASP's spin density in soft-edged spheres round the atoms, as large as can be without overlapping (radii Mn 0.81 Å). They miss the spin between the spheres, so they can lie below VASP's projected moments.

| Site | Atoms | Fractional position | Valence | N | Charge (e) | Volume (Å³) | Radius (Å) | Moment in a sphere (μB) |
| --- | --- | --- | --- | --- | --- | --- | --- | --- |
| Na1 | 1 | 0.488 0.227 0.261 | 7 | 6.085 | +0.915 | 8.73 | 1.28 | 0.00 |
| Na2 | 1 | 0.663 0.132 0.675 | 7 | 6.093 | +0.907 | 8.48 | 1.26 | 0.00 |
| Na3 | 1 | 0.397 0.856 0.353 | 7 | 6.087 | +0.913 | 8.90 | 1.29 | 0.00 |
| Na4 | 1 | 0.025 0.494 0.511 | 7 | 6.102 | +0.898 | 8.07 | 1.24 | 0.00 |
| Mn | 1 | 0.856 0.886 0.400 | 15 | 12.721 | +2.279 | 6.14 | 1.14 | +2.49 |
| Si | 1 | 0.549 0.488 0.475 | 4 | 0.654 | +3.346 | 2.36 | 0.83 | 0.00 |
| Pt1 | 1 | 0.492 0.036 0.000 | 18 | 16.014 | +1.986 | 12.55 | 1.44 | 0.00 |
| Pt2 | 1 | 0.186 0.106 0.614 | 18 | 15.991 | +2.009 | 12.37 | 1.43 | 0.00 |
| Pb1 | 1 | 0.570 0.783 0.716 | 16 | 14.336 | +1.664 | 20.56 | 1.70 | 0.00 |
| Pb2 | 1 | 0.970 0.208 0.301 | 16 | 14.348 | +1.652 | 19.35 | 1.67 | 0.00 |
| Pb3 | 1 | 0.197 0.531 0.775 | 16 | 14.363 | +1.637 | 23.00 | 1.76 | 0.00 |
| Pb4 | 1 | 0.009 0.928 0.990 | 16 | 14.328 | +1.672 | 20.94 | 1.71 | 0.00 |
| C | 1 | 0.686 0.460 0.956 | 4 | 1.358 | +2.642 | 1.72 | 0.74 | 0.00 |
| Se | 1 | 0.060 0.557 0.163 | 6 | 3.605 | +2.395 | 11.50 | 1.40 | 0.00 |
| F1 | 1 | 0.702 0.933 0.849 | 7 | 7.627 | -0.627 | 15.07 | 1.53 | 0.00 |
| F2 | 1 | 0.591 0.368 0.356 | 7 | 7.850 | -0.850 | 14.06 | 1.50 | 0.00 |
| F3 | 1 | 0.301 0.143 0.156 | 7 | 7.637 | -0.637 | 13.24 | 1.47 | 0.00 |
| F4 | 1 | 0.510 0.602 0.603 | 7 | 7.850 | -0.850 | 13.15 | 1.46 | 0.00 |
| F5 | 1 | 0.606 0.444 0.861 | 7 | 7.675 | -0.675 | 15.72 | 1.55 | 0.00 |
| F6 | 1 | 0.635 0.840 0.459 | 7 | 7.672 | -0.672 | 13.23 | 1.47 | +0.01 |
| F7 | 1 | 0.876 0.393 0.917 | 7 | 7.659 | -0.659 | 14.42 | 1.51 | 0.00 |
| F8 | 1 | 0.078 0.933 0.342 | 7 | 7.689 | -0.689 | 15.21 | 1.54 | +0.01 |
| F9 | 1 | 0.940 0.164 0.567 | 7 | 7.628 | -0.628 | 14.15 | 1.50 | 0.00 |
| F10 | 1 | 0.228 0.656 0.127 | 7 | 7.636 | -0.636 | 16.73 | 1.59 | 0.00 |
| F11 | 1 | 0.432 0.046 0.663 | 7 | 7.637 | -0.637 | 12.83 | 1.45 | 0.00 |
| F12 | 1 | 0.240 0.438 0.043 | 7 | 7.604 | -0.604 | 13.08 | 1.46 | 0.00 |
| F13 | 1 | 0.187 0.424 0.286 | 7 | 7.693 | -0.693 | 14.86 | 1.53 | 0.00 |
| F14 | 1 | 0.263 0.728 0.827 | 7 | 7.775 | -0.775 | 15.16 | 1.54 | 0.00 |
| F15 | 1 | 0.912 0.618 0.709 | 7 | 7.783 | -0.783 | 16.92 | 1.59 | 0.00 |
| F16 | 1 | 0.966 0.122 0.110 | 7 | 7.756 | -0.756 | 15.74 | 1.55 | 0.00 |
| F17 | 1 | 0.303 0.526 0.515 | 7 | 7.841 | -0.841 | 14.01 | 1.50 | 0.00 |
| F18 | 1 | 0.661 0.116 0.051 | 7 | 7.613 | -0.613 | 13.98 | 1.49 | 0.00 |
| F19 | 1 | 0.337 0.942 0.944 | 7 | 7.646 | -0.646 | 13.86 | 1.49 | 0.00 |
| F20 | 1 | 0.792 0.452 0.449 | 7 | 7.856 | -0.856 | 13.92 | 1.49 | 0.00 |
| F21 | 1 | 0.996 0.701 0.406 | 7 | 7.647 | -0.647 | 14.51 | 1.51 | +0.02 |
| F22 | 1 | 0.555 0.355 0.595 | 7 | 7.854 | -0.854 | 14.80 | 1.52 | 0.00 |
| F23 | 1 | 0.438 0.198 0.875 | 7 | 7.622 | -0.622 | 16.71 | 1.59 | 0.00 |
| F24 | 1 | 0.857 0.865 0.228 | 7 | 7.671 | -0.671 | 13.57 | 1.48 | +0.01 |
| F25 | 1 | 0.044 0.098 0.803 | 7 | 7.615 | -0.615 | 16.10 | 1.57 | 0.00 |
| F26 | 1 | 0.549 0.876 0.127 | 7 | 7.609 | -0.609 | 17.33 | 1.61 | 0.00 |
| F27 | 1 | 0.535 0.621 0.362 | 7 | 7.848 | -0.848 | 17.49 | 1.61 | 0.00 |
| F28 | 1 | 0.142 0.308 0.638 | 7 | 7.641 | -0.641 | 16.09 | 1.57 | 0.00 |
| F29 | 1 | 0.717 0.078 0.389 | 7 | 7.694 | -0.694 | 14.04 | 1.50 | +0.01 |
| F30 | 1 | 0.612 0.403 0.072 | 7 | 7.665 | -0.665 | 14.01 | 1.50 | 0.00 |
| F31 | 1 | 0.838 0.908 0.575 | 7 | 7.661 | -0.661 | 14.14 | 1.50 | +0.02 |
| F32 | 1 | 0.646 0.599 0.973 | 7 | 7.667 | -0.667 | 14.88 | 1.53 | 0.00 |
| F33 | 1 | 0.310 0.114 0.421 | 7 | 7.646 | -0.646 | 14.51 | 1.51 | 0.00 |
| F34 | 1 | 0.923 0.430 0.159 | 7 | 7.673 | -0.673 | 13.93 | 1.49 | 0.00 |
| F35 | 1 | 0.241 0.902 0.590 | 7 | 7.609 | -0.609 | 15.40 | 1.54 | 0.00 |
| F36 | 1 | 0.972 0.647 0.012 | 7 | 7.670 | -0.670 | 13.99 | 1.49 | 0.00 |

For an error bar the charges were found again in r²SCAN+U with lighter settings: 500 eV, a 2×1×1 mesh, a grid of 108×144×144 points and no rVV10.

```
* Integrated atomic properties
# Integrable properties 1 to 4
# Id   cp   ncp   Name  Z   mult     Volume            Pop             Lap          electrons
  1    1    1      C    6   --   1.16841545E+01  3.38268175E+00  2.28903136E-02  1.36890088E+00
  2    2    2      F    9   --   1.01261995E+02  9.59150443E+00 -9.49442851E-01  7.62609830E+00
  3    3    3      F    9   --   9.48309339E+01  9.89619327E+00  9.63289430E-01  7.84932564E+00
  4    4    4      F    9   --   8.91818054E+01  9.55964077E+00  5.32816776E-02  7.63640314E+00
  5    5    5      F    9   --   8.84855228E+01  9.86537458E+00  1.86904064E-01  7.84934015E+00
  6    6    6      F    9   --   1.05651130E+02  9.68455892E+00 -3.80408296E-01  7.67238960E+00
  7    7    7      F    9   --   8.92590049E+01  9.67692145E+00  7.02442898E-01  7.67040877E+00
  8    8    8      F    9   --   9.71668647E+01  9.62746940E+00  5.30764247E-01  7.65707029E+00
  9    9    9      F    9   --   1.02138037E+02  9.64474188E+00  8.30387503E-01  7.68706550E+00
  10   10   10     F    9   --   9.55144640E+01  9.56828080E+00 -1.80826776E+00  7.62837477E+00
  11   11   11     F    9   --   1.12851225E+02  9.58766672E+00 -3.73226257E-01  7.63753106E+00
  12   12   12     F    9   --   8.66336736E+01  9.56625284E+00 -6.32942085E-01  7.63757418E+00
  13   13   13     F    9   --   8.84789037E+01  9.70975570E+00  3.64163868E-01  7.60361147E+00
  14   14   14     F    9   --   1.00559921E+02  9.80138224E+00 -1.76847696E+00  7.69415955E+00
  15   15   15     F    9   --   1.02277340E+02  9.77625425E+00 -2.13993191E-01  7.77674904E+00
  16   16   16     F    9   --   1.14726549E+02  9.78561526E+00  6.55851536E-02  7.78470589E+00
  17   17   17     F    9   --   1.06256829E+02  9.72271624E+00  1.35059619E+00  7.75645514E+00
  18   18   18     F    9   --   9.45216974E+01  9.85269389E+00 -8.71714820E-01  7.84243034E+00
  19   19   19     F    9   --   9.50540256E+01  9.57318772E+00  8.38024440E-01  7.61422630E+00
  20   20   20     F    9   --   9.38790724E+01  9.63875510E+00 -1.46744226E+00  7.64757796E+00
  21   21   21     F    9   --   9.38183189E+01  9.81228055E+00  5.03448877E-01  7.85646204E+00
  22   22   22     F    9   --   9.79325778E+01  9.59155887E+00 -2.67831132E-02  7.64481313E+00
  23   23   23     F    9   --   9.94806057E+01  9.94231064E+00  4.02278192E-01  7.85226524E+00
  24   24   24     F    9   --   1.11914775E+02  9.61754796E+00  2.17282654E+00  7.62070845E+00
  25   25   25     F    9   --   9.14194492E+01  9.62674327E+00 -1.19874269E-01  7.66788430E+00
  26   26   26     F    9   --   1.08338294E+02  9.58049454E+00 -2.48755005E-01  7.61503761E+00
  27   27   27     F    9   --   1.16689209E+02  9.59183152E+00  8.23157227E-02  7.60817804E+00
  28   28   28     F    9   --   1.16988710E+02  9.87339350E+00  4.90991238E-01  7.84561258E+00
  29   29   29     F    9   --   1.08806038E+02  9.60890363E+00 -1.39119184E+00  7.63954324E+00
  30   30   30     F    9   --   9.44609181E+01  9.67205344E+00 -1.96534148E+00  7.69184761E+00
  31   31   31     F    9   --   9.45482060E+01  9.66038143E+00 -2.28981695E+00  7.66074277E+00
  32   32   32     F    9   --   9.54983491E+01  9.62314975E+00  8.82640390E-01  7.65801924E+00
  33   33   33     F    9   --   1.00450400E+02  9.77288347E+00 -4.76377076E+00  7.66240699E+00
  34   34   34     F    9   --   9.78554192E+01  9.57237552E+00  1.65347700E-01  7.64457718E+00
  35   35   35     F    9   --   9.38866886E+01  9.71441602E+00 -1.32718131E-01  7.67425319E+00
  36   36   36     F    9   --   1.03723103E+02  9.99417411E+00 -1.67200292E+00  7.60724575E+00
  37   37   37     F    9   --   9.43060832E+01  9.70458259E+00 -1.79954274E+00  7.66906797E+00
  38   38   38     Na   11  --   5.93515903E+01  9.94890036E+00  3.97756811E-01  6.08682058E+00
  39   39   39     Na   11  --   5.75549653E+01  1.01205876E+01  9.20393026E-01  6.09444161E+00
  40   40   40     Na   11  --   6.02506984E+01  1.02864101E+01 -8.79117656E-01  6.08755671E+00
  41   41   41     Na   11  --   5.45286861E+01  1.00212709E+01  8.98529133E-01  6.10261084E+00
  42   42   42     Si   14  --   1.59357401E+01  1.03115893E+01 -1.10305707E+00  6.54742959E-01
  43   43   43     Mn   25  --   4.14587868E+01  2.16114893E+01 -7.31199056E-01  1.27317748E+01
  44   44   44     Se   34  --   7.74035402E+01  3.00791893E+01  2.45386372E-01  3.60227580E+00
  45   45   45     Pt   78  --   8.46440248E+01  8.38550120E+01  6.13544213E+00  1.60135083E+01
  46   46   46     Pt   78  --   8.36221723E+01  7.20319592E+01  1.97932260E+00  1.59930413E+01
  47   47   47     Pb   82  --   1.39110895E+02  7.59447503E+01 -6.62089149E-01  1.43364333E+01
  48   48   48     Pb   82  --   1.30828901E+02  8.28168966E+01  4.10036464E+00  1.43480691E+01
  49   49   49     Pb   82  --   1.55338825E+02  7.37937591E+01  2.84585974E-01  1.43613437E+01
  50   50   50     Pb   82  --   1.41438613E+02  7.40717162E+01  1.16256675E+00  1.43266120E+01
  51    --   --    ??   --  --   1.27252442E-01  2.47027395E-04 -5.68195038E-02  2.46856812E-04
  52    --   --    ??   --  --   1.80873892E-01  3.56180249E-04 -3.29985353E-02  3.55661289E-04
  53    --   --    ??   --  --   2.03296575E-01  2.20827279E-04 -2.43543347E-01  2.19970928E-04
  54    --   --    ??   --  --   3.24628025E-01  3.04674767E-04 -5.95726947E-02  3.04329310E-04
  55    --   --    ??   --  --   3.56118709E-01  2.68434438E-04 -1.01823575E-01  2.68786803E-04
  56    --   --    ??   --  --   3.85844428E-01  3.09902283E-04  1.34063928E-02  3.10468084E-04
------------------------------------------------------------------------------------------------
  Sum                            4.69357574E+03  9.17365965E+02 -6.49763698E-11  4.09000001E+02
```

critic2 took 8.2 s, reading the grids included, with 16 threads (AMD EPYC).

Then they were found with those settings in the hybrid HSE06, with no U.

```
       N       E                     dE             d eps       ncg     rms          rms(c)
DAV:   1    -0.302988400383E+03   -0.30299E+03   -0.13405E+01  3072   0.280E+01    0.542E+00
DAV:   2    -0.302925062350E+03    0.63338E-01   -0.75490E-01  3280   0.657E+00    0.306E+00
DAV:   3    -0.302831822927E+03    0.93239E-01   -0.17811E-01  3008   0.332E+00    0.216E+00
DAV:   4    -0.302798597306E+03    0.33226E-01   -0.58250E-02  2744   0.162E+00    0.165E+00
DAV:   5    -0.302785754350E+03    0.12843E-01   -0.17879E-02  1592   0.102E+00    0.122E+00
DAV:   6    -0.302780898763E+03    0.48556E-02   -0.97771E-03  1656   0.647E-01    0.954E-01
DAV:   7    -0.302779150454E+03    0.17483E-02   -0.58382E-03  1832   0.466E-01    0.718E-01
DAV:   8    -0.302778346950E+03    0.80350E-03   -0.11145E-03  1104   0.301E-01    0.539E-01
DAV:   9    -0.302777956999E+03    0.38995E-03   -0.63776E-04   960   0.251E-01    0.406E-01
DAV:  10    -0.302777774932E+03    0.18207E-03   -0.49997E-04   960   0.218E-01    0.307E-01
DAV:  11    -0.302777698020E+03    0.76911E-04   -0.40950E-04   960   0.217E-01    0.232E-01
DAV:  12    -0.302777674928E+03    0.23092E-04   -0.36756E-04   960   0.192E-01    0.178E-01
DAV:  13    -0.302777673337E+03    0.15909E-05   -0.29931E-04   960   0.199E-01    0.135E-01
DAV:  14    -0.302777682459E+03   -0.91220E-05   -0.24652E-04   960   0.166E-01
   1 F= -.30277768E+03 E0= -.30277768E+03  d E =-.114885-100  mag=     3.0000
```

```
* Integrated atomic properties
# Integrable properties 1 to 4
# Id   cp   ncp   Name  Z   mult     Volume            Pop             Lap          electrons
  1    1    1      C    6   --   1.15100473E+01  3.37168740E+00  2.43111039E-02  1.35801576E+00
  2    2    2      F    9   --   1.01825788E+02  9.60533093E+00 -1.36301216E+00  7.63981532E+00
  3    3    3      F    9   --   9.48574628E+01  9.89737303E+00  9.50778004E-01  7.85034779E+00
  4    4    4      F    9   --   8.93950067E+01  9.57067068E+00 -2.07188196E-01  7.64728777E+00
  5    5    5      F    9   --   8.87076597E+01  9.86974016E+00  1.53154989E-01  7.85359202E+00
  6    6    6      F    9   --   1.06139536E+02  9.68830776E+00 -1.95886365E-01  7.67622985E+00
  7    7    7      F    9   --   8.94006999E+01  9.68367248E+00  6.23993472E-01  7.67717412E+00
  8    8    8      F    9   --   9.75029899E+01  9.63104069E+00  5.01221096E-01  7.66051653E+00
  9    9    9      F    9   --   1.02323235E+02  9.65139718E+00  5.94846606E-01  7.69376660E+00
  10   10   10     F    9   --   9.57257452E+01  9.57933100E+00 -2.27564275E+00  7.63944027E+00
  11   11   11     F    9   --   1.13482259E+02  9.60287731E+00 -3.19868048E-01  7.65258563E+00
  12   12   12     F    9   --   8.69080088E+01  9.57837286E+00  1.16358907E+00  7.64965421E+00
  13   13   13     F    9   --   8.86897225E+01  9.71758170E+00  6.49722199E-01  7.61139495E+00
  14   14   14     F    9   --   1.00847594E+02  9.81582466E+00 -6.49094792E-01  7.70861535E+00
  15   15   15     F    9   --   1.03186190E+02  9.79667201E+00 -3.23391076E-01  7.79667954E+00
  16   16   16     F    9   --   1.15530460E+02  9.80249929E+00 -6.33637733E-02  7.80118284E+00
  17   17   17     F    9   --   1.06928029E+02  9.73920052E+00  1.74252097E+00  7.77225286E+00
  18   18   18     F    9   --   9.46645087E+01  9.85503182E+00 -8.06072708E-01  7.84461791E+00
  19   19   19     F    9   --   9.52651428E+01  9.58451509E+00  7.44025793E-01  7.62528809E+00
  20   20   20     F    9   --   9.43191552E+01  9.65299617E+00 -1.59340134E+00  7.66161208E+00
  21   21   21     F    9   --   9.39175027E+01  9.81325015E+00  5.05420871E-01  7.85741075E+00
  22   22   22     F    9   --   9.79114448E+01  9.59588433E+00 -1.02214029E-01  7.64920775E+00
  23   23   23     F    9   --   9.95186874E+01  9.94326898E+00  4.41463323E-01  7.85309412E+00
  24   24   24     F    9   --   1.12173905E+02  9.62798456E+00  1.35196999E+00  7.63092677E+00
  25   25   25     F    9   --   9.16685540E+01  9.63543581E+00 -1.02010605E-01  7.67649909E+00
  26   26   26     F    9   --   1.08793476E+02  9.59330754E+00 -3.11416548E-01  7.62773616E+00
  27   27   27     F    9   --   1.16779079E+02  9.60135140E+00  9.23927207E-02  7.61756472E+00
  28   28   28     F    9   --   1.16994085E+02  9.87150795E+00  5.46540687E-01  7.84366968E+00
  29   29   29     F    9   --   1.09007469E+02  9.61917388E+00 -1.51211214E+00  7.64987873E+00
  30   30   30     F    9   --   9.46413783E+01  9.67955952E+00 -1.32150241E+00  7.69928008E+00
  31   31   31     F    9   --   9.45927058E+01  9.66250617E+00 -1.83077859E+00  7.66274989E+00
  32   32   32     F    9   --   9.56123836E+01  9.62919704E+00  8.75603023E-01  7.66399793E+00
  33   33   33     F    9   --   1.00697560E+02  9.77666956E+00 -5.21005222E+00  7.66618990E+00
  34   34   34     F    9   --   9.80896962E+01  9.58244192E+00  2.06534332E-01  7.65478632E+00
  35   35   35     F    9   --   9.43017395E+01  9.73157887E+00 -1.81987784E-01  7.69116275E+00
  36   36   36     F    9   --   1.04389700E+02  1.00053314E+01 -1.77308285E+00  7.61864459E+00
  37   37   37     F    9   --   9.48601053E+01  9.72180912E+00 -1.75187324E+00  7.68608752E+00
  38   38   38     Na   11  --   5.95489841E+01  9.94811975E+00  3.56177766E-01  6.08616457E+00
  39   39   39     Na   11  --   5.77376419E+01  1.01198854E+01  9.54189519E-01  6.09381422E+00
  40   40   40     Na   11  --   6.04213581E+01  1.02857019E+01 -8.55267810E-01  6.08706063E+00
  41   41   41     Na   11  --   5.46491163E+01  1.00204936E+01  8.83981950E-01  6.10191075E+00
  42   42   42     Si   14  --   1.60647803E+01  1.03271551E+01 -1.09143026E+00  6.69618214E-01
  43   43   43     Mn   25  --   4.14956678E+01  2.15937510E+01 -7.71240102E-01  1.27138121E+01
  44   44   44     Se   34  --   7.65383536E+01  3.00199756E+01  2.76511267E-01  3.54446975E+00
  45   45   45     Pt   78  --   8.38611880E+01  8.38072843E+01  5.59881688E+00  1.59656312E+01
  46   46   46     Pt   78  --   8.28713649E+01  7.19853554E+01  2.09836691E+00  1.59466949E+01
  47   47   47     Pb   82  --   1.36915407E+02  7.59031482E+01 -6.13090071E-01  1.42954659E+01
  48   48   48     Pb   82  --   1.28839680E+02  8.27795066E+01  2.85594516E+00  1.43114566E+01
  49   49   49     Pb   82  --   1.52889189E+02  7.37545056E+01  3.59072324E-01  1.43223175E+01
  50   50   50     Pb   82  --   1.39206822E+02  7.40362812E+01  9.00866518E-01  1.42912460E+01
  51    --   --    ??   --  --   1.20854169E-01  2.16865853E-04 -6.07134371E-02  2.17624324E-04
  52    --   --    ??   --  --   1.80222923E-01  3.26415441E-04 -3.09496738E-02  3.27836312E-04
  53    --   --    ??   --  --   3.49801921E-01  2.95631787E-04 -6.14541921E-02  2.98140048E-04
  54    --   --    ??   --  --   3.43107388E-01  2.46720268E-04 -9.93350913E-02  2.47233726E-04
  55    --   --    ??   --  --   3.83495013E-01  2.90132586E-04  2.54157347E-02  2.91142207E-04
------------------------------------------------------------------------------------------------
  Sum                            4.69357574E+03  9.17366921E+02 -6.43972688E-11  4.09000001E+02
```

The error bar is the root of the sum of the squares of the two changes in each element's mean. It covers the settings and the choice between these two functionals, and not the choice of how to divide space.

| Element | First run (e) | Lighter settings (e) | HSE06 (e) | ± |
| --- | --- | --- | --- | --- |
| Na | +0.908 | +0.907 | +0.908 | 0.001 |
| Mn | +2.279 | +2.268 | +2.286 | 0.021 |
| Si | +3.346 | +3.345 | +3.330 | 0.015 |
| Pt | +1.997 | +1.997 | +2.044 | 0.047 |
| Pb | +1.656 | +1.657 | +1.695 | 0.038 |
| Se | +2.395 | +2.398 | +2.455 | 0.058 |
| C | +2.642 | +2.631 | +2.642 | 0.015 |
| F | -0.692 | -0.691 | -0.700 | 0.009 |

Hirshfeld's rule divides space otherwise. It shares the density at each point among the atoms in proportion to their free, neutral densities, and usually gives smaller charges. Here it was applied to the smooth valence density of the first run.

```
* Integrated atomic properties
# Integrable properties 1 to 4
# Id   cp   ncp   Name  Z   mult     Volume            Pop             Lap          electrons
  1    1    1      C    6   --   7.12596212E+01  5.63310420E+00  6.73783197E+00  3.64612840E+00
  2    2    2      F    9   --   6.98819757E+01  9.24664773E+00 -1.78556957E+00  7.19902554E+00
  3    3    3      F    9   --   6.29868266E+01  9.19995239E+00 -2.42423175E+00  7.17846853E+00
  4    4    4      F    9   --   6.36592267E+01  9.18708118E+00 -1.88319180E+00  7.19370282E+00
  5    5    5      F    9   --   5.86650954E+01  9.15344782E+00 -2.54494040E+00  7.17193128E+00
  6    6    6      F    9   --   7.65030348E+01  9.04781083E+00 -2.00953767E+00  7.04881608E+00
  7    7    7      F    9   --   6.22103739E+01  9.17677951E+00 -1.95941548E+00  7.19352823E+00
  8    8    8      F    9   --   7.70749213E+01  9.13173284E+00 -1.94427275E+00  7.04530938E+00
  9    9    9      F    9   --   6.69132866E+01  9.19899968E+00 -1.98122316E+00  7.20181846E+00
  10   10   10     F    9   --   6.58868186E+01  9.18759744E+00 -1.78188042E+00  7.19733196E+00
  11   11   11     F    9   --   8.16767652E+01  9.24346847E+00 -1.78182461E+00  7.17002612E+00
  12   12   12     F    9   --   6.25331301E+01  9.16506136E+00 -1.83564963E+00  7.19579767E+00
  13   13   13     F    9   --   6.88111784E+01  9.12287510E+00 -1.84845077E+00  7.10878204E+00
  14   14   14     F    9   --   6.83616524E+01  9.19660523E+00 -2.00255503E+00  7.19686809E+00
  15   15   15     F    9   --   6.78240396E+01  9.32183175E+00 -1.94108334E+00  7.30463622E+00
  16   16   16     F    9   --   7.23418879E+01  9.31091905E+00 -1.88423126E+00  7.31355441E+00
  17   17   17     F    9   --   7.09943446E+01  9.28325156E+00 -1.91727621E+00  7.28624129E+00
  18   18   18     F    9   --   6.24346214E+01  9.16436965E+00 -2.44819907E+00  7.17117610E+00
  19   19   19     F    9   --   6.72938498E+01  9.18978296E+00 -1.72730188E+00  7.19243409E+00
  20   20   20     F    9   --   6.53074753E+01  9.20781437E+00 -1.89426841E+00  7.19858188E+00
  21   21   21     F    9   --   6.19614882E+01  9.17565424E+00 -2.42325383E+00  7.18816742E+00
  22   22   22     F    9   --   6.72686723E+01  9.19980625E+00 -1.76295230E+00  7.20809792E+00
  23   23   23     F    9   --   6.56559645E+01  9.28753976E+00 -2.34466532E+00  7.20098282E+00
  24   24   24     F    9   --   7.84175714E+01  9.23265745E+00 -1.49311909E+00  7.24911231E+00
  25   25   25     F    9   --   6.36227739E+01  9.19270887E+00 -1.93845824E+00  7.20378384E+00
  26   26   26     F    9   --   7.44962191E+01  9.17265964E+00 -1.72076775E+00  7.20524950E+00
  27   27   27     F    9   --   8.09771140E+01  9.26184096E+00 -1.48842480E+00  7.23743607E+00
  28   28   28     F    9   --   7.55692139E+01  9.19656667E+00 -2.23316901E+00  7.19871170E+00
  29   29   29     F    9   --   7.22275639E+01  9.22700795E+00 -1.66856280E+00  7.22816557E+00
  30   30   30     F    9   --   6.37154456E+01  9.26243540E+00 -2.03818673E+00  7.19557865E+00
  31   31   31     F    9   --   7.33817961E+01  9.03589669E+00 -1.98335043E+00  7.03773899E+00
  32   32   32     F    9   --   6.74387739E+01  9.16697932E+00 -1.84401422E+00  7.20384219E+00
  33   33   33     F    9   --   7.90410436E+01  9.06691725E+00 -1.92213041E+00  7.04914418E+00
  34   34   34     F    9   --   6.63953988E+01  9.18913312E+00 -1.80920096E+00  7.20563323E+00
  35   35   35     F    9   --   6.88485646E+01  9.19359417E+00 -1.93534729E+00  7.19862468E+00
  36   36   36     F    9   --   7.32262174E+01  9.20477141E+00 -1.61692767E+00  7.21223053E+00
  37   37   37     F    9   --   6.88465343E+01  9.17324209E+00 -1.98168129E+00  7.18209668E+00
  38   38   38     Na   11  --   1.34181515E+02  1.07707089E+01  2.99898435E+00  6.76926767E+00
  39   39   39     Na   11  --   1.40442225E+02  1.07400410E+01  2.97307942E+00  6.79037813E+00
  40   40   40     Na   11  --   1.55095484E+02  1.07444044E+01  2.92770723E+00  6.76320906E+00
  41   41   41     Na   11  --   1.32208349E+02  1.09031392E+01  2.84855725E+00  6.79062513E+00
  42   42   42     Si   14  --   1.16179234E+02  1.34271908E+01  9.79777774E+00  3.59810000E+00
  43   43   43     Mn   25  --   1.26466309E+02  2.39358942E+01  6.62334849E+00  1.44495542E+01
  44   44   44     Se   34  --   1.38200262E+02  3.26926142E+01  6.44988454E+00  5.34661853E+00
  45   45   45     Pt   78  --   1.44753946E+02  7.71429262E+01  5.01272731E+00  1.73253706E+01
  46   46   46     Pt   78  --   1.43251568E+02  7.51148238E+01  5.00321551E+00  1.73017365E+01
  47   47   47     Pb   82  --   2.16991315E+02  1.12457700E+02  4.58807758E+00  1.53463323E+01
  48   48   48     Pb   82  --   2.04785761E+02  7.93586325E+01  4.75419126E+00  1.53896056E+01
  49   49   49     Pb   82  --   2.43915550E+02  7.64582552E+01  4.32391777E+00  1.53229620E+01
  50   50   50     Pb   82  --   2.33393746E+02  8.37058307E+01  4.76001496E+00  1.53874888E+01
------------------------------------------------------------------------------------------------
  Sum                            4.69357574E+03  9.54060705E+02  2.02116546E-10  4.09000003E+02
```

critic2 took 33.8 s, reading the grids included, with 16 threads (Intel(R) Xeon(R) Processor).

| Element | Valence | Mean N | Hirshfeld charge (e) | Bader charge (e) |
| --- | --- | --- | --- | --- |
| Na | 7 | 6.778 | +0.222 | +0.908 |
| Mn | 15 | 14.450 | +0.550 | +2.279 |
| Si | 4 | 3.598 | +0.402 | +3.346 |
| Pt | 18 | 17.314 | +0.686 | +1.997 |
| Pb | 16 | 15.362 | +0.638 | +1.656 |
| Se | 6 | 5.347 | +0.653 | +2.395 |
| C | 4 | 3.646 | +0.354 | +2.642 |
| F | 7 | 7.188 | -0.188 | -0.692 |

The nominal charges are oxidation states that were assumed with the composition, and not calculated, so they need not be this structure's. Against them the mean Bader charges are Na +0.91 for +1 (91%), Mn +2.28 for +4 (57%), Si +3.35 for +4 (84%), Pt +2.00 for +4 (50%), Pb +1.66 for +2 (83%), Se +2.40 for +4 (60%), C +2.64 for +4 (66%) and F -0.69 for -1 (69%).

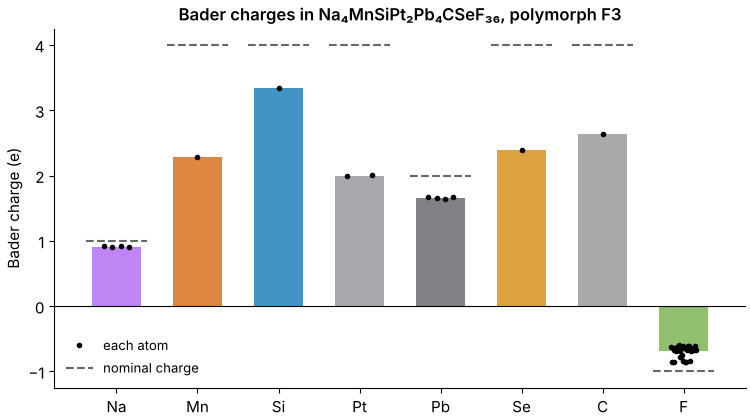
Ordering F3-1 (P1). The Bader charge of each atom (dots) and each element's mean (bars), with the assumed nominal charges (dashed).

Neighbours are pairs with no third atom in the sphere that they span, and within 1.2 times either atom's nearest distance, with each distance scaled by the two covalent radii. A contact with under a fifth of the density of the densest one between the same elements is left out, as is one whose line dips twice. Along each pair's straight line the density of all electrons was interpolated, and its least value found. That lies close to the bond critical point of an unbent bond. It is low where closed shells touch, and higher where electrons are shared. Its place divides the distance into two radii.

| Pair | Distance (Å) | In the cell | Least density (e/Å³) | First radius (Å) | Second radius (Å) |
| --- | --- | --- | --- | --- | --- |
| C–F30 | 1.321 | 1 | 2.063 | 0.44 | 0.89 |
| C–F7 | 1.321 | 1 | 2.074 | 0.44 | 0.89 |
| C–F32 | 1.326 | 1 | 2.053 | 0.44 | 0.89 |
| C–F5 | 1.336 | 1 | 1.998 | 0.45 | 0.88 |
| Se–F12 | 1.736 | 1 | 1.234 | 0.83 | 0.90 |
| Se–F10 | 1.808 | 1 | 1.056 | 0.89 | 0.92 |
| Se–F36 | 1.874 | 1 | 0.905 | 0.92 | 0.96 |
| Se–F34 | 1.898 | 1 | 0.861 | 0.93 | 0.97 |
| Se–F13 | 1.924 | 1 | 0.814 | 0.96 | 0.96 |
| Pt2–F9 | 1.930 | 1 | 0.907 | 1.00 | 0.93 |
| Pt1–F18 | 1.931 | 1 | 0.917 | 1.00 | 0.93 |
| Pt1–F26 | 1.937 | 1 | 0.914 | 1.01 | 0.93 |
| Pt2–F35 | 1.938 | 1 | 0.910 | 1.01 | 0.93 |
| Pt2–F25 | 1.941 | 1 | 0.881 | 1.01 | 0.93 |
| Pt1–F3 | 1.946 | 1 | 0.865 | 1.01 | 0.93 |
| Pt2–F11 | 1.948 | 1 | 0.855 | 1.01 | 0.94 |
| Pt1–F23 | 1.949 | 1 | 0.884 | 1.01 | 0.94 |
| Pt1–F1 | 1.949 | 1 | 0.869 | 1.01 | 0.94 |
| Pt2–F28 | 1.949 | 1 | 0.870 | 1.01 | 0.94 |
| Pt2–F33 | 1.956 | 1 | 0.849 | 1.02 | 0.94 |
| Pt1–F19 | 1.964 | 1 | 0.822 | 1.02 | 0.94 |
| Mn–F21 | 1.774 | 1 | 0.955 | 0.89 | 0.89 |
| Mn–F31 | 1.801 | 1 | 0.889 | 0.90 | 0.90 |
| Mn–F24 | 1.804 | 1 | 0.871 | 0.90 | 0.90 |
| Mn–F6 | 1.815 | 1 | 0.847 | 0.89 | 0.93 |
| Mn–F8 | 1.827 | 1 | 0.813 | 0.90 | 0.93 |
| Mn–F29 | 1.833 | 1 | 0.805 | 0.90 | 0.93 |
| Si–F27 | 1.652 | 1 | 0.895 | 0.69 | 0.96 |
| Si–F2 | 1.694 | 1 | 0.784 | 0.69 | 1.00 |
| Si–F20 | 1.695 | 1 | 0.783 | 0.69 | 1.00 |
| Si–F22 | 1.703 | 1 | 0.774 | 0.70 | 1.00 |
| Si–F17 | 1.707 | 1 | 0.759 | 0.70 | 1.01 |
| Si–F4 | 1.718 | 1 | 0.728 | 0.70 | 1.01 |
| Pb2–F16 | 2.240 | 1 | 0.457 | 1.21 | 1.03 |
| Pb4–F16 | 2.276 | 1 | 0.419 | 1.23 | 1.05 |
| Pb3–F15 | 2.294 | 1 | 0.408 | 1.24 | 1.06 |
| Pb3–F14 | 2.329 | 1 | 0.377 | 1.26 | 1.07 |
| Pb2–F3 | 2.433 | 1 | 0.278 | 1.31 | 1.12 |
| Pb4–F25 | 2.437 | 1 | 0.278 | 1.32 | 1.12 |
| Pb4–F19 | 2.452 | 1 | 0.265 | 1.32 | 1.13 |
| Pb2–F34 | 2.472 | 1 | 0.265 | 1.33 | 1.14 |
| Pb1–F4 | 2.479 | 1 | 0.248 | 1.34 | 1.14 |
| Pb1–F14 | 2.504 | 1 | 0.255 | 1.35 | 1.15 |
| Pb1–F11 | 2.506 | 1 | 0.249 | 1.35 | 1.15 |
| Pb4–F24 | 2.506 | 1 | 0.242 | 1.35 | 1.15 |
| Pb1–F15 | 2.525 | 1 | 0.242 | 1.36 | 1.16 |
| Pb3–F17 | 2.570 | 1 | 0.217 | 1.39 | 1.18 |
| Pb2–F8 | 2.582 | 1 | 0.210 | 1.39 | 1.19 |
| Pb2–F29 | 2.583 | 1 | 0.210 | 1.39 | 1.19 |
| Pb1–F6 | 2.586 | 1 | 0.206 | 1.40 | 1.19 |
| Pb4–F14 | 2.589 | 1 | 0.214 | 1.40 | 1.19 |
| Pb4–F18 | 2.593 | 1 | 0.203 | 1.40 | 1.19 |
| Pb3–F36 | 2.659 | 1 | 0.173 | 1.44 | 1.22 |
| Pb2–F2 | 2.682 | 1 | 0.169 | 1.45 | 1.23 |
| Pb1–F1 | 2.714 | 1 | 0.158 | 1.47 | 1.25 |
| Pb1–F31 | 2.736 | 1 | 0.151 | 1.48 | 1.26 |
| Pb1–F19 | 2.763 | 1 | 0.142 | 1.49 | 1.27 |
| Pb1–F35 | 2.953 | 1 | 0.093 | 1.59 | 1.36 |
| Na4–F21 | 2.176 | 1 | 0.165 | 1.02 | 1.15 |
| Na3–F27 | 2.197 | 1 | 0.158 | 1.01 | 1.19 |
| Na2–F9 | 2.200 | 1 | 0.158 | 1.01 | 1.19 |
| Na4–F28 | 2.205 | 1 | 0.159 | 1.01 | 1.19 |
| Na2–F22 | 2.222 | 1 | 0.144 | 1.02 | 1.20 |
| Na4–F20 | 2.224 | 1 | 0.146 | 1.02 | 1.20 |
| Na2–F11 | 2.234 | 1 | 0.140 | 1.03 | 1.21 |
| Na1–F2 | 2.236 | 1 | 0.140 | 1.03 | 1.21 |
| Na4–F17 | 2.249 | 1 | 0.133 | 1.03 | 1.21 |
| Na2–F23 | 2.263 | 1 | 0.140 | 1.04 | 1.22 |
| Na1–F33 | 2.280 | 1 | 0.123 | 1.05 | 1.23 |
| Na4–F15 | 2.290 | 1 | 0.133 | 1.05 | 1.24 |
| Na3–F8 | 2.301 | 1 | 0.117 | 1.06 | 1.24 |
| Na3–F6 | 2.310 | 1 | 0.114 | 1.06 | 1.25 |
| Na3–F26 | 2.312 | 1 | 0.116 | 1.06 | 1.25 |
| Na2–F31 | 2.329 | 1 | 0.113 | 1.07 | 1.26 |
| Na1–F18 | 2.352 | 1 | 0.107 | 1.08 | 1.27 |
| Na4–F13 | 2.352 | 1 | 0.107 | 1.08 | 1.27 |
| Na1–F13 | 2.392 | 1 | 0.092 | 1.10 | 1.29 |
| Na1–F3 | 2.399 | 1 | 0.095 | 1.10 | 1.30 |
| Na3–F35 | 2.413 | 1 | 0.092 | 1.11 | 1.30 |
| Na1–F29 | 2.451 | 1 | 0.079 | 1.13 | 1.32 |
| Na2–F1 | 2.503 | 1 | 0.073 | 1.15 | 1.35 |
| Na3–F33 | 2.533 | 1 | 0.067 | 1.17 | 1.37 |
| Na1–F30 | 2.657 | 1 | 0.035 | 1.25 | 1.41 |

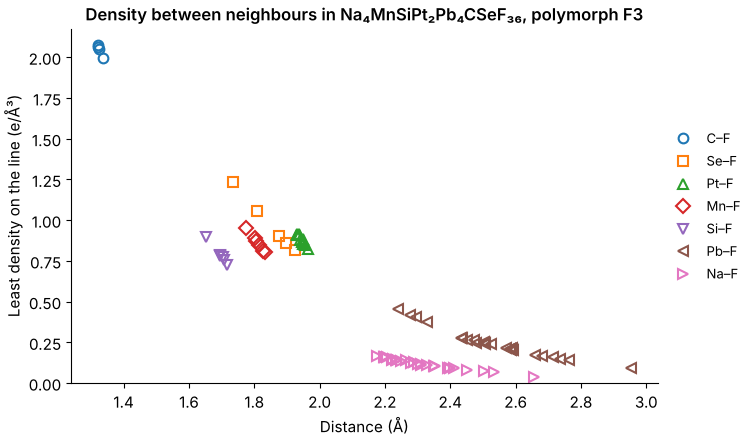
Ordering F3-1 (P1). The least electron density on the straight line between each pair of neighbours, against their distance.

This is the density in e/Å³ along the densest contact of each pair of elements, against the share of the way from the first atom to the second.

| Share | C–F, 1.32 Å | Se–F, 1.74 Å | Pt–F, 1.93 Å | Mn–F, 1.77 Å | Si–F, 1.65 Å | Pb–F, 2.24 Å | Na–F, 2.18 Å |
| --- | --- | --- | --- | --- | --- | --- | --- |
| 0.15 | 12.4 | 72.9 | 98.4 | 22.1 | 33.7 | 46.6 | 13.2 |
| 0.20 | 4.36 | 30.4 | 27.4 | 15.4 | 13.6 | 19.1 | 5.85 |
| 0.25 | 2.5 | 11.3 | 12.2 | 9.48 | 5.25 | 9.64 | 2.48 |
| 0.30 | 2.11 | 4.49 | 6.29 | 5.13 | 2.18 | 4.67 | 1.06 |
| 0.35 | 2.08 | 2.22 | 3.3 | 2.72 | 1.16 | 2.29 | 0.476 |
| 0.40 | 2.16 | 1.48 | 1.83 | 1.56 | 0.904 | 1.2 | 0.243 |
| 0.45 | 2.33 | 1.26 | 1.18 | 1.07 | 0.937 | 0.702 | 0.169 |
| 0.50 | 2.62 | 1.25 | 0.937 | 0.955 | 1.12 | 0.498 | 0.181 |
| 0.55 | 3.03 | 1.4 | 0.946 | 1.08 | 1.44 | 0.461 | 0.266 |
| 0.60 | 3.66 | 1.74 | 1.15 | 1.44 | 1.94 | 0.562 | 0.446 |
| 0.65 | 4.58 | 2.33 | 1.61 | 2.07 | 2.71 | 0.847 | 0.796 |
| 0.70 | 5.85 | 3.29 | 2.41 | 3.1 | 3.89 | 1.44 | 1.46 |
| 0.75 | 7.47 | 4.81 | 3.76 | 4.74 | 5.65 | 2.55 | 2.69 |
| 0.80 | 9.44 | 6.98 | 5.91 | 7.13 | 8.04 | 4.6 | 4.91 |
| 0.85 | 14 | 9.78 | 8.87 | 10.2 | 11.1 | 7.95 | 8.42 |

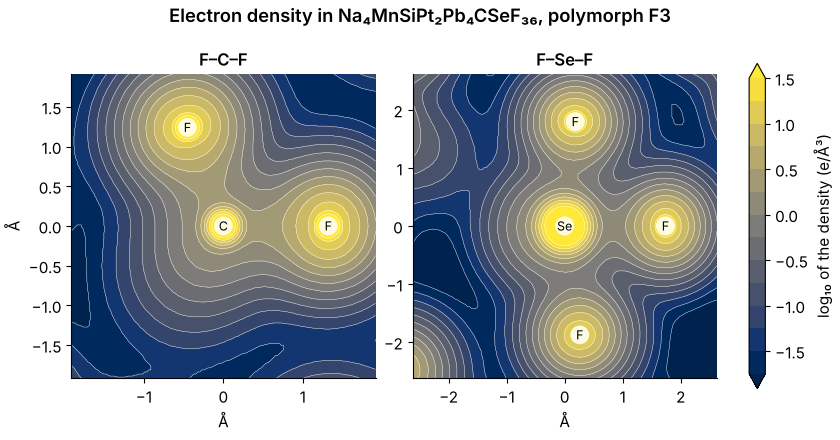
Ordering F3-1 (P1). The density of all electrons in planes through F–C–F and F–Se–F, with contours a quarter of a decade apart. Atoms within 0.35 Å of a plane are labelled.

The electron localisation function, ELF, is near 1 where electrons pair, 0.5 in a uniform gas, and near 0 between closed shells. It was found from the smooth valence orbitals, as the mean of the two spins', on a grid of 48×60×64 points, so it is only qualitative near a nucleus, and means nothing inside the cores. These are its values along the same lines.

| Share | C–F | Se–F | Pt–F | Mn–F | Si–F | Pb–F | Na–F |
| --- | --- | --- | --- | --- | --- | --- | --- |
| 0.25 | 0.45 | 0.65 | 0.67 | 0.66 | 0.23 | 0.16 | 0.30 |
| 0.30 | 0.65 | 0.67 | 0.51 | 0.57 | 0.41 | 0.17 | 0.32 |
| 0.35 | 0.79 | 0.69 | 0.33 | 0.41 | 0.60 | 0.26 | 0.19 |
| 0.40 | 0.84 | 0.71 | 0.19 | 0.24 | 0.71 | 0.33 | 0.06 |
| 0.45 | 0.85 | 0.71 | 0.13 | 0.15 | 0.77 | 0.29 | 0.01 |
| 0.50 | 0.85 | 0.71 | 0.16 | 0.21 | 0.80 | 0.18 | 0.05 |
| 0.55 | 0.83 | 0.73 | 0.31 | 0.42 | 0.82 | 0.16 | 0.28 |
| 0.60 | 0.80 | 0.76 | 0.55 | 0.65 | 0.84 | 0.31 | 0.59 |
| 0.65 | 0.75 | 0.78 | 0.74 | 0.79 | 0.83 | 0.58 | 0.76 |
| 0.70 | 0.68 | 0.77 | 0.80 | 0.81 | 0.81 | 0.77 | 0.81 |
| 0.75 | 0.60 | 0.72 | 0.77 | 0.77 | 0.76 | 0.81 | 0.84 |

| Pair | Mean ELF where the density is least |
| --- | --- |
| C–F | 0.75 |
| Se–F | 0.58 |
| Pt–F | 0.20 |
| Mn–F | 0.18 |
| Si–F | 0.70 |
| Pb–F | 0.09 |
| Na–F | 0.01 |

Only the outer shell of Si counts in this ELF, which raises it beside that element even where a bond is ionic. A high value there doesn't show covalent bonding.

Its maxima above 0.6 that lie over 0.45 Å from every nucleus mark bonding pairs, lone pairs, or the closed outer shell of an anion or a cation. One this close to a heavy atom can lie inside its core. In a void with almost no density the function is unreliable. Those over 0.5 Å beyond the nearest atom's covalent radius aren't listed. This is the highest beside each site.

| Nearest site | ELF | Fractional position | Distance (Å) | Next nearest | Its distance (Å) |
| --- | --- | --- | --- | --- | --- |
| Se | 0.98 | 0.979 0.600 0.219 | 0.75 | F34 | 2.07 |
| F32 | 0.88 | 0.583 0.617 0.016 | 0.54 | C | 1.58 |
| F7 | 0.88 | 0.896 0.350 0.953 | 0.55 | C | 1.58 |
| F5 | 0.88 | 0.625 0.383 0.859 | 0.57 | C | 1.57 |
| F30 | 0.88 | 0.646 0.417 0.109 | 0.57 | C | 1.56 |
| F12 | 0.87 | 0.250 0.383 0.062 | 0.54 | Se | 1.98 |
| F35 | 0.87 | 0.167 0.900 0.609 | 0.55 | Pt2 | 2.10 |
| F25 | 0.87 | 0.062 0.133 0.828 | 0.53 | Pt2 | 2.14 |
| F26 | 0.87 | 0.604 0.833 0.094 | 0.55 | Pt1 | 2.12 |
| F18 | 0.87 | 0.667 0.167 0.016 | 0.59 | Pt1 | 2.20 |
| F9 | 0.86 | 0.896 0.217 0.594 | 0.56 | Na2 | 2.14 |
| F23 | 0.86 | 0.375 0.200 0.859 | 0.54 | Pt1 | 2.17 |
| F11 | 0.86 | 0.417 0.083 0.703 | 0.54 | Na2 | 2.03 |
| F36 | 0.86 | 0.896 0.650 0.031 | 0.55 | Se | 2.02 |
| F1 | 0.86 | 0.729 0.883 0.875 | 0.54 | Pt1 | 2.10 |
| F19 | 0.86 | 0.375 0.883 0.953 | 0.56 | Pt1 | 2.16 |
| F28 | 0.86 | 0.062 0.333 0.656 | 0.55 | Na4 | 2.06 |
| F3 | 0.86 | 0.292 0.200 0.141 | 0.55 | Pt1 | 2.14 |
| F10 | 0.86 | 0.292 0.617 0.094 | 0.55 | Se | 1.97 |
| F33 | 0.86 | 0.354 0.150 0.406 | 0.55 | Na1 | 1.81 |
| F34 | 0.86 | 0.958 0.400 0.109 | 0.57 | Se | 2.14 |
| F17 | 0.86 | 0.271 0.583 0.500 | 0.56 | Si | 1.94 |
| F31 | 0.86 | 0.896 0.867 0.594 | 0.55 | Mn | 2.08 |
| F29 | 0.86 | 0.667 0.100 0.438 | 0.55 | Mn | 2.11 |
| F27 | 0.86 | 0.583 0.600 0.312 | 0.55 | Si | 1.91 |
| F6 | 0.86 | 0.646 0.800 0.422 | 0.55 | Mn | 2.01 |
| F13 | 0.86 | 0.250 0.383 0.250 | 0.57 | Na1 | 1.94 |
| F2 | 0.86 | 0.542 0.333 0.375 | 0.57 | Na1 | 1.87 |
| F22 | 0.86 | 0.604 0.350 0.625 | 0.53 | Si | 1.98 |
| F24 | 0.86 | 0.792 0.850 0.234 | 0.55 | Mn | 2.00 |
| F8 | 0.86 | 0.125 0.900 0.297 | 0.55 | Mn | 2.06 |
| F21 | 0.86 | 0.062 0.700 0.422 | 0.57 | Mn | 2.00 |
| F20 | 0.85 | 0.812 0.500 0.422 | 0.57 | Si | 1.96 |
| F4 | 0.85 | 0.438 0.650 0.609 | 0.58 | Si | 2.02 |
| C | 0.85 | 0.771 0.433 0.938 | 0.59 | F7 | 0.74 |
| F16 | 0.85 | 0.979 0.167 0.078 | 0.54 | Pb2 | 2.35 |
| F14 | 0.85 | 0.271 0.700 0.875 | 0.55 | Pb3 | 2.35 |
| F15 | 0.85 | 0.938 0.633 0.656 | 0.55 | Na4 | 1.96 |
| Mn | 0.73 | 0.854 0.850 0.375 | 0.47 | F24 | 1.50 |

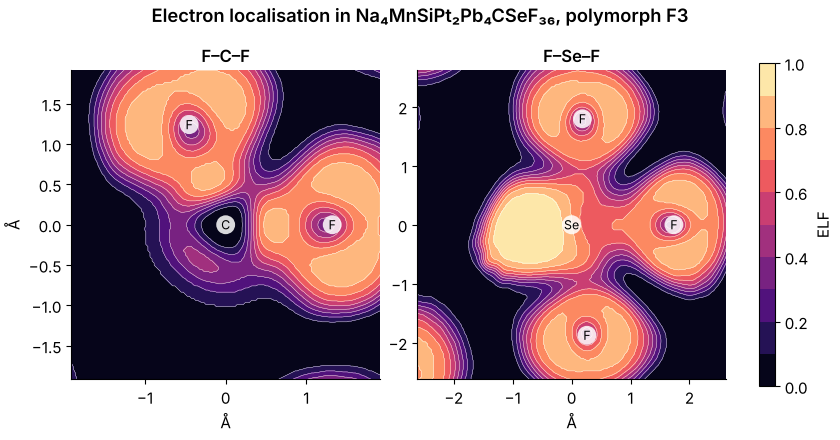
Ordering F3-1 (P1). The electron localisation function of the valence electrons in planes through F–C–F and F–Se–F. Atoms within 0.35 Å of a plane are labelled, and values inside their cores mean nothing. Any specks or ragged edges where the density is low are numerical noise.

VASP averages an electron's electrostatic energy in the smooth density over a small sphere round each nucleus. Between atoms of one element, a lower energy tends to bind the core electrons more tightly. It isn't a core level, which also feels exchange and correlation, and the true shape of the atom's own shells inside its sphere. So calculated core levels can split by more or less. These are VASP's values in eV, with the atoms in order of atomic number.

```
 average (electrostatic) potential at core
       1-126.9491       2-121.4522       3-121.0966       4-121.4601       5-121.2021
       6-123.3332       7-121.1372       8-123.2587       9-121.1221      10-121.2133
      11-121.2482      12-121.3617      13-122.3666      14-121.2209      15-119.9161
      16-119.8463      17-119.8203      18-121.0412      19-121.4367      20-121.4717
      21-121.0200      22-120.8697      23-120.7313      24-120.5270      25-121.0102
      26-121.1636      27-120.5275      28-120.4738      29-120.8059      30-121.0774
      31-123.3134      32-120.8900      33-123.2820      34-121.2193      35-120.9857
      36-120.7588      37-121.5048      38 -51.2399      39 -50.7472      40 -50.7550
      41 -50.6022      42 -91.5153      43-100.9778      44 -65.1802      45-102.3589
      46-102.3255      47 -59.6811      48 -59.2761      49 -59.7213      50 -59.3808
```

| Site | Energy at the core (eV) | Below the element's mean (eV) | Madelung potential of the Bader charges (V) | Of the nominal charges (V) |
| --- | --- | --- | --- | --- |
| Na1 | -51.240 | +0.40 | -10.42 | -13.05 |
| Na2 | -50.747 | -0.09 | -10.16 | -12.40 |
| Na3 | -50.755 | -0.08 | -10.17 | -12.20 |
| Na4 | -50.602 | -0.23 | -9.94 | -12.14 |
| Mn | -100.978 | 0.00 | -23.42 | -38.28 |
| Si | -91.515 | 0.00 | -34.81 | -42.08 |
| Pt1 | -102.359 | +0.02 | -20.18 | -37.04 |
| Pt2 | -102.326 | -0.02 | -20.09 | -36.48 |
| Pb1 | -59.681 | +0.17 | -14.05 | -17.74 |
| Pb2 | -59.276 | -0.24 | -14.09 | -17.87 |
| Pb3 | -59.721 | +0.21 | -14.15 | -18.62 |
| Pb4 | -59.381 | -0.13 | -14.67 | -18.59 |
| C | -126.949 | 0.00 | -31.60 | -47.97 |
| Se | -65.180 | 0.00 | -22.77 | -36.77 |
| F1 | -121.452 | +0.20 | +7.53 | +13.04 |
| F2 | -121.097 | -0.16 | +12.89 | +14.32 |
| F3 | -121.460 | +0.21 | +7.42 | +12.78 |
| F4 | -121.202 | -0.05 | +13.10 | +14.68 |
| F5 | -123.333 | +2.08 | +13.30 | +19.51 |
| F6 | -121.137 | -0.12 | +9.31 | +15.13 |
| F7 | -123.259 | +2.00 | +12.81 | +19.23 |
| F8 | -121.122 | -0.13 | +9.24 | +14.71 |
| F9 | -121.213 | -0.04 | +8.10 | +14.13 |
| F10 | -121.248 | -0.01 | +7.78 | +12.97 |
| F11 | -121.362 | +0.11 | +7.97 | +13.99 |
| F12 | -122.367 | +1.11 | +7.57 | +12.78 |
| F13 | -121.221 | -0.03 | +8.86 | +13.03 |
| F14 | -119.916 | -1.34 | +7.65 | +8.58 |
| F15 | -119.846 | -1.41 | +7.89 | +8.84 |
| F16 | -119.820 | -1.43 | +6.64 | +7.82 |
| F17 | -121.041 | -0.21 | +12.70 | +14.19 |
| F18 | -121.437 | +0.18 | +6.96 | +12.41 |
| F19 | -121.472 | +0.22 | +7.48 | +13.02 |
| F20 | -121.020 | -0.23 | +14.08 | +16.35 |
| F21 | -120.870 | -0.38 | +9.16 | +15.80 |
| F22 | -120.731 | -0.52 | +12.87 | +14.31 |
| F23 | -120.527 | -0.73 | +6.15 | +11.48 |
| F24 | -121.010 | -0.24 | +9.45 | +15.83 |
| F25 | -121.164 | -0.09 | +6.76 | +12.47 |
| F26 | -120.528 | -0.73 | +6.23 | +11.97 |
| F27 | -120.474 | -0.78 | +12.77 | +14.63 |
| F28 | -120.806 | -0.45 | +7.28 | +12.76 |
| F29 | -121.077 | -0.18 | +9.08 | +14.27 |
| F30 | -123.313 | +2.06 | +12.61 | +18.75 |
| F31 | -120.890 | -0.36 | +8.47 | +13.85 |
| F32 | -123.282 | +2.03 | +13.04 | +19.47 |
| F33 | -121.219 | -0.04 | +8.02 | +13.58 |
| F34 | -120.986 | -0.27 | +8.40 | +13.06 |
| F35 | -120.759 | -0.50 | +6.64 | +12.34 |
| F36 | -121.505 | +0.25 | +8.74 | +13.35 |

The Madelung potentials are Ewald sums over point charges at the other nuclei. A higher one binds electrons more tightly, but it leaves out the atom's own charge and the shapes of its neighbours, so it need not follow small shifts. Their energy, E = ½ Σ qV, is -7.56 eV per atom with the Bader charges and -16.49 with the nominal ones.

### Ordering F3-5 (P1)

The cell has 50 atoms, and these vectors in Å, which fix the axes x, y and z and all fractional coordinates: a₁ = (7.5887, 0.0298, 0.0169); a₂ = (3.5686, 9.3365, 0.0365); a₃ = (2.7151, 0.1451, 9.8636). The density is that of r²SCAN+rVV10 in VASP at 600 eV, on a 3×2×2 mesh of k-points, and is tabulated on a grid of 128×180×180 points. A Hubbard U − J of 2.5 eV on the d shell of Mn is added, as calculated in VASP for this composition, chosen within the range tried to match HSE06's moment, and the structure is kept as it was relaxed, without a U and with the relaxation's own spins. The spins are parallel, as in the relaxation, which need not be the lowest order.

```
       N       E                     dE             d eps       ncg     rms          rms(c)
DAV:   1     0.116353717739E+05    0.11635E+05   -0.18231E+05  8472   0.249E+03
DAV:   2     0.250033196901E+04   -0.91350E+04   -0.86294E+04 10040   0.121E+03
DAV:   3    -0.231489750836E+03   -0.27318E+04   -0.25346E+04 12456   0.683E+02
DAV:   4    -0.755603114053E+03   -0.52411E+03   -0.50436E+03 15624   0.335E+02
DAV:   5    -0.797705506801E+03   -0.42102E+02   -0.40336E+02 15632   0.102E+02
DAV:   6    -0.801485751728E+03   -0.37802E+01   -0.36512E+01 14904   0.258E+01    0.884E+01
DAV:   7    -0.616978740711E+03    0.18451E+03   -0.93956E+01 13992   0.567E+01    0.595E+01
DAV:   8    -0.607402782485E+03    0.95760E+01   -0.54738E+01 15120   0.469E+01    0.460E+01
DAV:   9    -0.608305937244E+03   -0.90315E+00   -0.71144E+00 14888   0.160E+01    0.451E+01
DAV:  10    -0.609819270930E+03   -0.15133E+01   -0.39616E+00 15272   0.153E+01    0.201E+01
DAV:  11    -0.608223092234E+03    0.15962E+01   -0.47147E+00 14736   0.251E+01    0.618E+00
DAV:  12    -0.608256740607E+03   -0.33648E-01   -0.93389E-01 14392   0.427E+00    0.282E+00
DAV:  13    -0.608235516183E+03    0.21224E-01   -0.14944E-01 15384   0.291E+00    0.153E+00
DAV:  14    -0.608235055499E+03    0.46068E-03   -0.27917E-02 14584   0.816E-01    0.144E+00
DAV:  15    -0.608234665071E+03    0.39043E-03   -0.35688E-03 15072   0.468E-01    0.111E+00
DAV:  16    -0.608233304758E+03    0.13603E-02   -0.39515E-03 14504   0.569E-01    0.576E-01
DAV:  17    -0.608232988641E+03    0.31612E-03   -0.28714E-03 14784   0.345E-01    0.295E-01
DAV:  18    -0.608232703334E+03    0.28531E-03   -0.84430E-04 13528   0.196E-01    0.252E-01
DAV:  19    -0.608232493094E+03    0.21024E-03   -0.25153E-04 12984   0.172E-01    0.880E-02
DAV:  20    -0.608232471429E+03    0.21665E-04   -0.33304E-04 13696   0.996E-02    0.396E-02
DAV:  21    -0.608232470702E+03    0.72688E-06   -0.66243E-05  8184   0.571E-02
   1 F= -.60823247E+03 E0= -.60823247E+03  d E =-.440750E-12  mag=    -3.0000
```

This is critic2's table, with the atoms in order of atomic number. Volumes are in bohr³, each of 0.14818 Å³. The last column has the valence electrons in each basin, and the columns cp, ncp and mult, which label the sites, aren't used. Nor are Pop and Lap, the sums of the whole density and its Laplacian, which the cusps spoil.

```
* Integrated atomic properties
# Integrable properties 1 to 4
# Id   cp   ncp   Name  Z   mult     Volume            Pop             Lap          electrons
  1    1    1      C    6   --   1.15680925E+01  3.35693798E+00 -5.74091098E-02  1.35924270E+00
  2    2    2      F    9   --   1.00823073E+02  9.61005208E+00  1.13491217E-01  7.62741222E+00
  3    3    3      F    9   --   9.42492196E+01  9.84521368E+00 -3.57496211E-01  7.84879126E+00
  4    4    4      F    9   --   8.84416293E+01  9.64495534E+00  1.52821257E-01  7.63554933E+00
  5    5    5      F    9   --   8.89825265E+01  9.83290712E+00 -1.34269244E-01  7.85025774E+00
  6    6    6      F    9   --   1.05724588E+02  9.66693779E+00 -8.07026808E-02  7.67541400E+00
  7    7    7      F    9   --   8.89499719E+01  9.61853008E+00 -1.52753587E+00  7.62276460E+00
  8    8    8      F    9   --   1.01080808E+02  9.69065639E+00 -2.28521171E-01  7.65901350E+00
  9    9    9      F    9   --   9.98053417E+01  9.64600967E+00  3.41373878E-01  7.63491834E+00
  10   10   10     F    9   --   9.70507069E+01  9.65675960E+00 -1.26474698E+00  7.67581694E+00
  11   11   11     F    9   --   1.13405097E+02  9.61115801E+00  1.87705866E-02  7.62964965E+00
  12   12   12     F    9   --   8.91504083E+01  9.78338722E+00 -7.20312817E-01  7.68714204E+00
  13   13   13     F    9   --   8.81247614E+01  9.59781226E+00  4.82109880E-02  7.60689685E+00
  14   14   14     F    9   --   9.78695978E+01  9.68662352E+00  3.41189952E+00  7.69350908E+00
  15   15   15     F    9   --   1.02750853E+02  9.86242536E+00  1.01720383E+00  7.77284135E+00
  16   16   16     F    9   --   1.15181101E+02  9.79027003E+00 -6.22124317E-01  7.78496226E+00
  17   17   17     F    9   --   1.06286977E+02  9.76629058E+00  2.51712882E-01  7.75667091E+00
  18   18   18     F    9   --   9.25667273E+01  9.84926478E+00  2.35295998E+00  7.84036478E+00
  19   19   19     F    9   --   9.53041906E+01  9.59564686E+00  6.52169289E-01  7.61221016E+00
  20   20   20     F    9   --   9.41318350E+01  9.61462015E+00  2.85117061E+00  7.64737182E+00
  21   21   21     F    9   --   9.49936742E+01  9.83928293E+00  7.94816291E-01  7.85612882E+00
  22   22   22     F    9   --   9.56820407E+01  9.58180093E+00  6.33250670E-01  7.60076774E+00
  23   23   23     F    9   --   1.01216796E+02  9.85258492E+00 -5.76058472E-01  7.85487533E+00
  24   24   24     F    9   --   1.14456830E+02  9.73717435E+00  5.49038559E-01  7.62132145E+00
  25   25   25     F    9   --   9.09272711E+01  9.67579017E+00  5.74505899E+00  7.62615915E+00
  26   26   26     F    9   --   1.10341214E+02  9.70928840E+00  5.26250834E-02  7.66701320E+00
  27   27   27     F    9   --   1.18198422E+02  9.60619710E+00  1.01792565E-01  7.60975732E+00
  28   28   28     F    9   --   1.17980334E+02  9.88281004E+00 -5.59528271E-01  7.84737130E+00
  29   29   29     F    9   --   1.12828776E+02  9.66369020E+00  4.79638727E-02  7.67607659E+00
  30   30   30     F    9   --   9.39285814E+01  9.63437526E+00  7.93388065E-01  7.64588504E+00
  31   31   31     F    9   --   9.37255233E+01  9.71282674E+00  5.89923418E-02  7.66445902E+00
  32   32   32     F    9   --   9.61317516E+01  9.61128279E+00  4.33610259E+00  7.61253636E+00
  33   33   33     F    9   --   1.01360996E+02  9.63171585E+00 -3.63961196E-01  7.66645346E+00
  34   34   34     F    9   --   9.78032089E+01  9.78805308E+00  4.16199648E-01  7.69880008E+00
  35   35   35     F    9   --   9.45809464E+01  9.65614692E+00  2.70204645E-02  7.67644637E+00
  36   36   36     F    9   --   1.02021134E+02  9.65375256E+00 -2.18956204E-01  7.65751498E+00
  37   37   37     F    9   --   9.46228127E+01  9.68814251E+00 -2.40875246E+00  7.66995403E+00
  38   38   38     Na   11  --   5.89940632E+01  1.00507420E+01 -2.55392454E-02  6.08641504E+00
  39   39   39     Na   11  --   5.81174448E+01  1.00432236E+01  5.00665899E-01  6.09120528E+00
  40   40   40     Na   11  --   5.85340191E+01  1.00823402E+01  1.17764845E+00  6.08974516E+00
  41   41   41     Na   11  --   5.47313446E+01  1.02962954E+01 -2.08232419E+00  6.10144340E+00
  42   42   42     Si   14  --   1.59309292E+01  1.07866908E+01 -1.67118274E+00  6.53517587E-01
  43   43   43     Mn   25  --   4.16849533E+01  2.19192841E+01 -6.88652785E-01  1.27164710E+01
  44   44   44     Se   34  --   7.73226191E+01  3.04975354E+01  4.45822163E-01  3.60519691E+00
  45   45   45     Pt   78  --   8.28051863E+01  7.49173202E+01 -9.52359324E+00  1.59963014E+01
  46   46   46     Pt   78  --   8.48647728E+01  7.22635170E+01 -7.74501598E-02  1.60121809E+01
  47   47   47     Pb   82  --   1.39172118E+02  7.71777490E+01 -2.20609065E-01  1.43360776E+01
  48   48   48     Pb   82  --   1.30673687E+02  8.11060059E+01 -2.63234112E+00  1.43468600E+01
  49   49   49     Pb   82  --   1.57601913E+02  7.69372239E+01 -1.53336842E-01  1.43662113E+01
  50   50   50     Pb   82  --   1.43267077E+02  7.68576690E+01 -6.96765295E-01  1.43260561E+01
------------------------------------------------------------------------------------------------
  Sum                            4.70594795E+03  9.15586970E+02 -1.79122273E-11  4.09000001E+02
```

critic2 took 16.6 s, reading the grids included, with 16 threads (AMD EPYC).

The basins hold 409.000 of the cell's 409 valence electrons, and fill 697.35 of its 697.35 Å³. An atom's charge is the valence count that the calculation gives it, less the electrons N in its basin. Its radius is that of a sphere of the basin's volume.

The moments are sums of VASP's spin density in soft-edged spheres round the atoms, as large as can be without overlapping (radii Mn 0.82 Å). They miss the spin between the spheres, so they can lie below VASP's projected moments.

| Site | Atoms | Fractional position | Valence | N | Charge (e) | Volume (Å³) | Radius (Å) | Moment in a sphere (μB) |
| --- | --- | --- | --- | --- | --- | --- | --- | --- |
| Na1 | 1 | 0.477 0.229 0.269 | 7 | 6.086 | +0.914 | 8.74 | 1.28 | 0.00 |
| Na2 | 1 | 0.663 0.132 0.670 | 7 | 6.091 | +0.909 | 8.61 | 1.27 | 0.00 |
| Na3 | 1 | 0.398 0.858 0.354 | 7 | 6.090 | +0.910 | 8.67 | 1.27 | 0.00 |
| Na4 | 1 | 0.024 0.488 0.517 | 7 | 6.101 | +0.899 | 8.11 | 1.25 | 0.00 |
| Mn | 1 | 0.189 0.102 0.609 | 15 | 12.716 | +2.284 | 6.18 | 1.14 | -2.52 |
| Si | 1 | 0.545 0.490 0.479 | 4 | 0.653 | +3.346 | 2.36 | 0.83 | 0.00 |
| Pt1 | 1 | 0.861 0.885 0.399 | 18 | 15.996 | +2.004 | 12.27 | 1.43 | 0.00 |
| Pt2 | 1 | 0.487 0.040 0.002 | 18 | 16.012 | +1.988 | 12.58 | 1.44 | 0.00 |
| Pb1 | 1 | 0.563 0.787 0.720 | 16 | 14.336 | +1.664 | 20.62 | 1.70 | 0.00 |
| Pb2 | 1 | 0.966 0.216 0.300 | 16 | 14.347 | +1.653 | 19.36 | 1.67 | 0.00 |
| Pb3 | 1 | 0.196 0.535 0.780 | 16 | 14.366 | +1.634 | 23.35 | 1.77 | 0.00 |
| Pb4 | 1 | 0.005 0.939 0.981 | 16 | 14.326 | +1.674 | 21.23 | 1.72 | 0.00 |
| C | 1 | 0.687 0.459 0.958 | 4 | 1.359 | +2.641 | 1.71 | 0.74 | 0.00 |
| Se | 1 | 0.062 0.558 0.163 | 6 | 3.605 | +2.395 | 11.46 | 1.40 | 0.00 |
| F1 | 1 | 0.698 0.935 0.854 | 7 | 7.627 | -0.627 | 14.94 | 1.53 | 0.00 |
| F2 | 1 | 0.586 0.371 0.359 | 7 | 7.849 | -0.849 | 13.97 | 1.49 | 0.00 |
| F3 | 1 | 0.294 0.150 0.155 | 7 | 7.636 | -0.636 | 13.11 | 1.46 | 0.00 |
| F4 | 1 | 0.504 0.603 0.607 | 7 | 7.850 | -0.850 | 13.19 | 1.47 | 0.00 |
| F5 | 1 | 0.600 0.448 0.863 | 7 | 7.675 | -0.675 | 15.67 | 1.55 | 0.00 |
| F6 | 1 | 0.634 0.827 0.464 | 7 | 7.623 | -0.623 | 13.18 | 1.47 | 0.00 |
| F7 | 1 | 0.876 0.390 0.915 | 7 | 7.659 | -0.659 | 14.98 | 1.53 | 0.00 |
| F8 | 1 | 0.091 0.940 0.334 | 7 | 7.635 | -0.635 | 14.79 | 1.52 | 0.00 |
| F9 | 1 | 0.959 0.152 0.565 | 7 | 7.676 | -0.676 | 14.38 | 1.51 | -0.01 |
| F10 | 1 | 0.238 0.647 0.129 | 7 | 7.630 | -0.630 | 16.80 | 1.59 | 0.00 |
| F11 | 1 | 0.423 0.050 0.655 | 7 | 7.687 | -0.687 | 13.21 | 1.47 | -0.01 |
| F12 | 1 | 0.238 0.436 0.045 | 7 | 7.607 | -0.607 | 13.06 | 1.46 | 0.00 |
| F13 | 1 | 0.184 0.421 0.288 | 7 | 7.694 | -0.694 | 14.50 | 1.51 | 0.00 |
| F14 | 1 | 0.258 0.733 0.827 | 7 | 7.773 | -0.773 | 15.23 | 1.54 | 0.00 |
| F15 | 1 | 0.909 0.616 0.712 | 7 | 7.785 | -0.785 | 17.07 | 1.60 | 0.00 |
| F16 | 1 | 0.962 0.126 0.110 | 7 | 7.757 | -0.757 | 15.75 | 1.56 | 0.00 |
| F17 | 1 | 0.300 0.521 0.522 | 7 | 7.840 | -0.840 | 13.72 | 1.48 | 0.00 |
| F18 | 1 | 0.653 0.119 0.056 | 7 | 7.612 | -0.612 | 14.12 | 1.50 | 0.00 |
| F19 | 1 | 0.333 0.948 0.942 | 7 | 7.647 | -0.647 | 13.95 | 1.49 | 0.00 |
| F20 | 1 | 0.787 0.459 0.449 | 7 | 7.856 | -0.856 | 14.08 | 1.50 | 0.00 |
| F21 | 1 | 0.015 0.686 0.402 | 7 | 7.601 | -0.601 | 14.18 | 1.50 | 0.00 |
| F22 | 1 | 0.565 0.356 0.598 | 7 | 7.855 | -0.855 | 15.00 | 1.53 | 0.00 |
| F23 | 1 | 0.438 0.199 0.872 | 7 | 7.621 | -0.621 | 16.96 | 1.59 | 0.00 |
| F24 | 1 | 0.866 0.862 0.213 | 7 | 7.626 | -0.626 | 13.47 | 1.48 | 0.00 |
| F25 | 1 | 0.061 0.094 0.784 | 7 | 7.667 | -0.667 | 16.35 | 1.57 | -0.01 |
| F26 | 1 | 0.538 0.883 0.131 | 7 | 7.610 | -0.610 | 17.52 | 1.61 | 0.00 |
| F27 | 1 | 0.517 0.623 0.367 | 7 | 7.847 | -0.847 | 17.48 | 1.61 | 0.00 |
| F28 | 1 | 0.155 0.288 0.626 | 7 | 7.676 | -0.676 | 16.72 | 1.59 | -0.02 |
| F29 | 1 | 0.707 0.090 0.394 | 7 | 7.646 | -0.646 | 13.92 | 1.49 | 0.00 |
| F30 | 1 | 0.616 0.401 0.073 | 7 | 7.665 | -0.665 | 13.89 | 1.49 | 0.00 |
| F31 | 1 | 0.841 0.904 0.590 | 7 | 7.612 | -0.612 | 14.25 | 1.50 | 0.00 |
| F32 | 1 | 0.651 0.596 0.975 | 7 | 7.667 | -0.667 | 15.02 | 1.53 | 0.00 |
| F33 | 1 | 0.303 0.111 0.427 | 7 | 7.699 | -0.699 | 14.49 | 1.51 | -0.01 |
| F34 | 1 | 0.917 0.437 0.159 | 7 | 7.676 | -0.676 | 14.02 | 1.50 | 0.00 |
| F35 | 1 | 0.241 0.914 0.590 | 7 | 7.657 | -0.657 | 15.12 | 1.53 | -0.02 |
| F36 | 1 | 0.977 0.651 0.009 | 7 | 7.670 | -0.670 | 14.02 | 1.50 | 0.00 |

For an error bar the charges were found again in r²SCAN+U with lighter settings: 500 eV, a 2×1×1 mesh, a grid of 108×144×144 points and no rVV10.

```
* Integrated atomic properties
# Integrable properties 1 to 4
# Id   cp   ncp   Name  Z   mult     Volume            Pop             Lap          electrons
  1    1    1      C    6   --   1.16654602E+01  3.41102089E+00 -8.97747773E-02  1.36975318E+00
  2    2    2      F    9   --   1.00643007E+02  9.63826069E+00  1.22102037E+00  7.62722716E+00
  3    3    3      F    9   --   9.41296262E+01  9.79294831E+00  4.61306925E-02  7.84780631E+00
  4    4    4      F    9   --   8.84306982E+01  9.59513721E+00  4.35723996E-01  7.63605377E+00
  5    5    5      F    9   --   8.86311727E+01  9.80650828E+00  2.94341494E-01  7.84908174E+00
  6    6    6      F    9   --   1.05567899E+02  9.63720271E+00  1.32789012E+00  7.67377697E+00
  7    7    7      F    9   --   8.90298918E+01  9.59508289E+00  1.05262361E+00  7.62324039E+00
  8    8    8      F    9   --   1.00724002E+02  9.64096862E+00  1.66421404E-01  7.65701013E+00
  9    9    9      F    9   --   9.96821026E+01  9.64854178E+00 -4.37435856E-01  7.63487062E+00
  10   10   10     F    9   --   9.70468259E+01  9.62365604E+00  3.41255489E-01  7.67371830E+00
  11   11   11     F    9   --   1.13646411E+02  9.60432259E+00 -6.70041171E-01  7.63152159E+00
  12   12   12     F    9   --   8.93683531E+01  9.67917573E+00  2.16925831E+00  7.68637285E+00
  13   13   13     F    9   --   8.80898591E+01  9.54797825E+00 -3.19415623E-04  7.60632352E+00
  14   14   14     F    9   --   9.80358536E+01  9.63127905E+00  1.56442830E-01  7.69399054E+00
  15   15   15     F    9   --   1.02546820E+02  9.77114074E+00 -4.18784703E+00  7.77456046E+00
  16   16   16     F    9   --   1.15779141E+02  9.74527538E+00 -1.40442846E+00  7.78719475E+00
  17   17   17     F    9   --   1.06226087E+02  9.87282171E+00  3.36086092E-01  7.75739900E+00
  18   18   18     F    9   --   9.28928595E+01  9.83765452E+00 -6.59094797E-01  7.84248194E+00
  19   19   19     F    9   --   9.58784785E+01  9.61096503E+00 -1.84071429E+00  7.61333719E+00
  20   20   20     F    9   --   9.46157994E+01  9.60665244E+00 -4.75694775E+00  7.64965940E+00
  21   21   21     F    9   --   9.51594607E+01  9.87259307E+00  1.09441967E+00  7.85726916E+00
  22   22   22     F    9   --   9.53435934E+01  9.58365911E+00 -1.50625945E-01  7.59878679E+00
  23   23   23     F    9   --   1.01010598E+02  1.00107203E+01 -3.07071204E-01  7.85346519E+00
  24   24   24     F    9   --   1.13848670E+02  9.56458316E+00 -1.43219300E+00  7.62078723E+00
  25   25   25     F    9   --   9.06401235E+01  9.57282672E+00  8.38971018E-01  7.62394097E+00
  26   26   26     F    9   --   1.10150386E+02  9.63297959E+00 -6.72654334E-03  7.66555232E+00
  27   27   27     F    9   --   1.17958524E+02  9.76393109E+00  4.57193631E-01  7.60920447E+00
  28   28   28     F    9   --   1.17310654E+02  9.87336891E+00 -4.76083231E-01  7.84482586E+00
  29   29   29     F    9   --   1.12756231E+02  9.65283636E+00 -1.87350504E-01  7.67329672E+00
  30   30   30     F    9   --   9.36680904E+01  9.66711331E+00 -1.20713089E-01  7.64509570E+00
  31   31   31     F    9   --   9.37422040E+01  9.59534272E+00  3.09073016E-01  7.66050514E+00
  32   32   32     F    9   --   9.60017319E+01  9.74183091E+00  6.82174644E-01  7.61097211E+00
  33   33   33     F    9   --   1.01195596E+02  9.61183746E+00  1.22326214E+00  7.66255964E+00
  34   34   34     F    9   --   9.77333553E+01  9.66830776E+00 -5.24233225E-02  7.69698995E+00
  35   35   35     F    9   --   9.46119246E+01  9.98105766E+00 -6.43863054E-01  7.67842931E+00
  36   36   36     F    9   --   1.01959577E+02  9.70028902E+00 -5.61213804E-01  7.65490902E+00
  37   37   37     F    9   --   9.44890234E+01  9.61432614E+00 -1.46386020E+00  7.66966734E+00
  38   38   38     Na   11  --   5.96297276E+01  9.99581253E+00 -1.68893739E-01  6.08816367E+00
  39   39   39     Na   11  --   5.82679441E+01  1.00087347E+01 -8.33446073E-01  6.09172646E+00
  40   40   40     Na   11  --   5.87909981E+01  1.00950344E+01 -5.19379149E-02  6.09059562E+00
  41   41   41     Na   11  --   5.47274358E+01  9.96597713E+00  1.00049167E+00  6.10196466E+00
  42   42   42     Si   14  --   1.59300352E+01  1.05629785E+01 -2.10877328E+00  6.54642703E-01
  43   43   43     Mn   25  --   4.17501723E+01  2.18886621E+01  7.06024672E-01  1.27263762E+01
  44   44   44     Se   34  --   7.70870439E+01  3.01197719E+01  2.45961704E-01  3.60238715E+00
  45   45   45     Pt   78  --   8.27527922E+01  6.97802018E+01 -2.16670922E+00  1.59980380E+01
  46   46   46     Pt   78  --   8.47405000E+01  7.10815373E+01  1.74095119E-01  1.60110361E+01
  47   47   47     Pb   82  --   1.39451116E+02  7.51235947E+01 -5.24149197E-01  1.43360680E+01
  48   48   48     Pb   82  --   1.30950864E+02  7.58430239E+01  3.84930910E-01  1.43477778E+01
  49   49   49     Pb   82  --   1.58037797E+02  8.03771315E+01  5.30075057E+00  1.43649067E+01
  50   50   50     Pb   82  --   1.43222104E+02  7.60654219E+01  5.34106117E+00  1.43243504E+01
  51    --   --    ??   --  --   3.99324827E-01  3.32223119E-04 -2.96746990E-03  3.33455869E-04
------------------------------------------------------------------------------------------------
  Sum                            4.70594795E+03  9.03312411E+02 -2.01867676E-11  4.09000004E+02
```

critic2 took 9.1 s, reading the grids included, with 16 threads (AMD EPYC).

Then they were found with those settings in the hybrid HSE06, with no U.

```
       N       E                     dE             d eps       ncg     rms          rms(c)
DAV:   1    -0.302911772902E+03   -0.30291E+03   -0.13401E+01  3064   0.279E+01    0.545E+00
DAV:   2    -0.302849216799E+03    0.62556E-01   -0.76356E-01  3256   0.649E+00    0.306E+00
DAV:   3    -0.302756079383E+03    0.93137E-01   -0.17871E-01  2976   0.330E+00    0.214E+00
DAV:   4    -0.302722764442E+03    0.33315E-01   -0.57467E-02  2656   0.163E+00    0.166E+00
DAV:   5    -0.302709932804E+03    0.12832E-01   -0.19134E-02  1728   0.104E+00    0.123E+00
DAV:   6    -0.302705147350E+03    0.47855E-02   -0.10526E-02  1776   0.638E-01    0.940E-01
DAV:   7    -0.302703358553E+03    0.17888E-02   -0.50374E-03  1656   0.454E-01    0.713E-01
DAV:   8    -0.302702536613E+03    0.82194E-03   -0.11960E-03  1128   0.300E-01    0.534E-01
DAV:   9    -0.302702145546E+03    0.39107E-03   -0.64680E-04   960   0.259E-01    0.402E-01
DAV:  10    -0.302701963406E+03    0.18214E-03   -0.51743E-04   960   0.219E-01    0.303E-01
DAV:  11    -0.302701888175E+03    0.75231E-04   -0.42945E-04   960   0.221E-01    0.229E-01
DAV:  12    -0.302701866572E+03    0.21603E-04   -0.38496E-04   960   0.195E-01    0.175E-01
DAV:  13    -0.302701866480E+03    0.91913E-07   -0.31224E-04   960   0.202E-01    0.133E-01
DAV:  14    -0.302701877041E+03   -0.10561E-04   -0.26021E-04   960   0.170E-01
   1 F= -.30270188E+03 E0= -.30270188E+03  d E =-.952840E-91  mag=    -3.0000
```

```
* Integrated atomic properties
# Integrable properties 1 to 4
# Id   cp   ncp   Name  Z   mult     Volume            Pop             Lap          electrons
  1    1    1      C    6   --   1.14905187E+01  3.39988000E+00 -9.33046224E-02  1.35879216E+00
  2    2    2      F    9   --   1.01167941E+02  9.65233198E+00  7.62338214E-01  7.64101433E+00
  3    3    3      F    9   --   9.41641841E+01  9.79450057E+00  9.74406788E-02  7.84930316E+00
  4    4    4      F    9   --   8.86404699E+01  9.60610960E+00  4.15517953E-01  7.64679781E+00
  5    5    5      F    9   --   8.88563767E+01  9.81088256E+00  1.43686712E-01  7.85342016E+00
  6    6    6      F    9   --   1.06035302E+02  9.64103672E+00  1.73363490E+00  7.67749915E+00
  7    7    7      F    9   --   8.93122895E+01  9.60686409E+00  1.10968476E+00  7.63520919E+00
  8    8    8      F    9   --   1.01099667E+02  9.64459317E+00  7.26698867E-02  7.66031807E+00
  9    9    9      F    9   --   1.00017552E+02  9.65984136E+00 -5.24176884E-01  7.64641084E+00
  10   10   10     F    9   --   9.71276303E+01  9.62963257E+00  7.45575886E-02  7.67977278E+00
  11   11   11     F    9   --   1.14250055E+02  9.61880609E+00 -7.14972887E-01  7.64571724E+00
  12   12   12     F    9   --   8.95203702E+01  9.68687495E+00  1.93665553E+00  7.69405834E+00
  13   13   13     F    9   --   8.83076193E+01  9.55607923E+00 -4.31407087E-01  7.61419237E+00
  14   14   14     F    9   --   9.83112512E+01  9.64566439E+00  2.02754105E-01  7.70828151E+00
  15   15   15     F    9   --   1.03475276E+02  9.79156829E+00 -5.02337184E+00  7.79440528E+00
  16   16   16     F    9   --   1.16566401E+02  9.76206079E+00 -1.61592091E+00  7.80354380E+00
  17   17   17     F    9   --   1.06916534E+02  9.88946483E+00  5.13876020E-01  7.77337333E+00
  18   18   18     F    9   --   9.30310500E+01  9.84004670E+00 -8.82522731E-01  7.84488160E+00
  19   19   19     F    9   --   9.61222086E+01  9.62254410E+00 -1.90134620E+00  7.62446962E+00
  20   20   20     F    9   --   9.50984517E+01  9.62098448E+00 -3.60738411E+00  7.66362651E+00
  21   21   21     F    9   --   9.52681213E+01  9.87343349E+00  1.13617930E+00  7.85829167E+00
  22   22   22     F    9   --   9.54567683E+01  9.59444412E+00 -1.45674083E-01  7.60974778E+00
  23   23   23     F    9   --   1.01019171E+02  1.00111000E+01 -3.36069054E-01  7.85396933E+00
  24   24   24     F    9   --   1.14092891E+02  9.57515638E+00 -1.30327242E+00  7.63097886E+00
  25   25   25     F    9   --   9.10224906E+01  9.58683650E+00  9.29214529E-01  7.63795866E+00
  26   26   26     F    9   --   1.10483452E+02  9.64055261E+00  5.95460859E-02  7.67300586E+00
  27   27   27     F    9   --   1.18023260E+02  9.77323778E+00  3.61249372E-01  7.61821689E+00
  28   28   28     F    9   --   1.17306234E+02  9.87154698E+00 -4.55342676E-01  7.84305407E+00
  29   29   29     F    9   --   1.12853846E+02  9.65774955E+00 -7.32362861E-02  7.67831741E+00
  30   30   30     F    9   --   9.39801007E+01  9.67895936E+00 -5.82096389E-02  7.65717821E+00
  31   31   31     F    9   --   9.37825491E+01  9.59757818E+00  3.36702695E-01  7.66237239E+00
  32   32   32     F    9   --   9.63180056E+01  9.75323086E+00  7.49542215E-01  7.62248750E+00
  33   33   33     F    9   --   1.01462812E+02  9.61570503E+00  1.32587797E+00  7.66609370E+00
  34   34   34     F    9   --   9.78091518E+01  9.67357796E+00 -2.36334197E-02  7.70233598E+00
  35   35   35     F    9   --   9.50344924E+01  9.99846250E+00 -5.91072894E-01  7.69558463E+00
  36   36   36     F    9   --   1.02249186E+02  9.70594270E+00 -5.10924926E-01  7.66066495E+00
  37   37   37     F    9   --   9.50375170E+01  9.63169535E+00 -2.16375308E+00  7.68665346E+00
  38   38   38     Na   11  --   5.98288312E+01  9.99497715E+00 -1.71070728E-01  6.08750085E+00
  39   39   39     Na   11  --   5.84719124E+01  1.00079923E+01 -8.30572515E-01  6.09120869E+00
  40   40   40     Na   11  --   5.89349520E+01  1.00944048E+01 -5.09938334E-02  6.09023705E+00
  41   41   41     Na   11  --   5.48481426E+01  9.96521849E+00  9.83342263E-01  6.10138834E+00
  42   42   42     Si   14  --   1.60586538E+01  1.05784718E+01 -2.08967420E+00  6.69476522E-01
  43   43   43     Mn   25  --   4.17872058E+01  2.18712916E+01  7.47914212E-01  1.27089046E+01
  44   44   44     Se   34  --   7.62147320E+01  3.00595624E+01  2.17893334E-01  3.54351061E+00
  45   45   45     Pt   78  --   8.20172755E+01  6.97330621E+01 -2.35173339E+00  1.59511685E+01
  46   46   46     Pt   78  --   8.39420248E+01  7.10333461E+01  1.12189020E-01  1.59631715E+01
  47   47   47     Pb   82  --   1.37249050E+02  7.50820401E+01 -5.15999000E-01  1.42950458E+01
  48   48   48     Pb   82  --   1.28971525E+02  7.58059520E+01  3.93770428E-01  1.43110153E+01
  49   49   49     Pb   82  --   1.55591997E+02  8.03374763E+01  6.43708275E+00  1.43260256E+01
  50   50   50     Pb   82  --   1.40914335E+02  7.60300490E+01  5.61299004E+00  1.42890299E+01
  51    --   --    ??   --  --   4.06113732E-01  3.20700046E-04 -6.71129444E-04  3.21700804E-04
------------------------------------------------------------------------------------------------
  Sum                            4.70594795E+03  9.03313141E+02  6.33541115E-12  4.09000004E+02
```

The error bar is the root of the sum of the squares of the two changes in each element's mean. It covers the settings and the choice between these two functionals, and not the choice of how to divide space.

| Element | First run (e) | Lighter settings (e) | HSE06 (e) | ± |
| --- | --- | --- | --- | --- |
| Na | +0.908 | +0.907 | +0.907 | 0.001 |
| Mn | +2.284 | +2.274 | +2.291 | 0.020 |
| Si | +3.346 | +3.345 | +3.330 | 0.015 |
| Pt | +1.996 | +1.996 | +2.043 | 0.047 |
| Pb | +1.656 | +1.657 | +1.695 | 0.038 |
| Se | +2.395 | +2.398 | +2.457 | 0.059 |
| C | +2.641 | +2.630 | +2.641 | 0.015 |
| F | -0.692 | -0.691 | -0.700 | 0.009 |

Hirshfeld's rule divides space otherwise. It shares the density at each point among the atoms in proportion to their free, neutral densities, and usually gives smaller charges. Here it was applied to the smooth valence density of the first run.

```
* Integrated atomic properties
# Integrable properties 1 to 4
# Id   cp   ncp   Name  Z   mult     Volume            Pop             Lap          electrons
  1    1    1      C    6   --   7.11804729E+01  5.62792388E+00  6.73674955E+00  3.64707394E+00
  2    2    2      F    9   --   6.91181835E+01  9.18334365E+00 -1.79394108E+00  7.19795617E+00
  3    3    3      F    9   --   6.27646908E+01  9.18089278E+00 -2.42551803E+00  7.17845408E+00
  4    4    4      F    9   --   6.34205509E+01  9.20678390E+00 -1.88110378E+00  7.19395038E+00
  5    5    5      F    9   --   5.88752918E+01  9.16274162E+00 -2.53444931E+00  7.17446107E+00
  6    6    6      F    9   --   7.58867091E+01  9.04599267E+00 -2.01470293E+00  7.05050159E+00
  7    7    7      F    9   --   6.31191518E+01  9.18063045E+00 -1.84317463E+00  7.18165485E+00
  8    8    8      F    9   --   7.85607675E+01  9.08042383E+00 -1.94397480E+00  7.04448529E+00
  9    9    9      F    9   --   6.78197305E+01  9.21106253E+00 -1.81288980E+00  7.19687709E+00
  10   10   10     F    9   --   6.49997996E+01  9.18153567E+00 -1.93006583E+00  7.20220952E+00
  11   11   11     F    9   --   8.33999777E+01  9.16157156E+00 -1.72645234E+00  7.17089671E+00
  12   12   12     F    9   --   6.23667808E+01  9.29860596E+00 -1.98232339E+00  7.20351028E+00
  13   13   13     F    9   --   6.85230486E+01  9.11078893E+00 -1.86130346E+00  7.10989258E+00
  14   14   14     F    9   --   6.70349602E+01  9.19441730E+00 -2.01423139E+00  7.19501897E+00
  15   15   15     F    9   --   6.76241352E+01  9.39056069E+00 -1.96405269E+00  7.29871172E+00
  16   16   16     F    9   --   7.29239542E+01  9.32673575E+00 -1.86208028E+00  7.31950406E+00
  17   17   17     F    9   --   7.10575408E+01  9.30529788E+00 -1.89555926E+00  7.29244878E+00
  18   18   18     F    9   --   6.16314972E+01  9.18597147E+00 -2.45203376E+00  7.17119979E+00
  19   19   19     F    9   --   6.74718584E+01  9.17985173E+00 -1.72187385E+00  7.19318936E+00
  20   20   20     F    9   --   6.50628415E+01  9.16538336E+00 -1.91970637E+00  7.19489593E+00
  21   21   21     F    9   --   6.23713784E+01  9.17707851E+00 -2.42411385E+00  7.18789531E+00
  22   22   22     F    9   --   6.86302289E+01  9.19480453E+00 -1.59980525E+00  7.21041066E+00
  23   23   23     F    9   --   6.60304027E+01  9.20545951E+00 -2.32902814E+00  7.20201196E+00
  24   24   24     F    9   --   7.86088062E+01  9.36514585E+00 -1.51165254E+00  7.24662182E+00
  25   25   25     F    9   --   6.52457699E+01  9.25885547E+00 -1.78293381E+00  7.20593426E+00
  26   26   26     F    9   --   7.16408683E+01  9.24422965E+00 -1.91406455E+00  7.20321411E+00
  27   27   27     F    9   --   8.17049732E+01  9.23970649E+00 -1.47693186E+00  7.24038396E+00
  28   28   28     F    9   --   7.59675599E+01  9.24228491E+00 -2.22887207E+00  7.19968860E+00
  29   29   29     F    9   --   7.17662689E+01  9.20480760E+00 -1.81016866E+00  7.21907272E+00
  30   30   30     F    9   --   6.47305123E+01  9.18472291E+00 -1.87946331E+00  7.19348440E+00
  31   31   31     F    9   --   7.31164861E+01  9.09075791E+00 -1.97966170E+00  7.03796451E+00
  32   32   32     F    9   --   6.94495057E+01  9.20564585E+00 -1.67775067E+00  7.20403239E+00
  33   33   33     F    9   --   7.97944092E+01  9.01962617E+00 -1.91282101E+00  7.05009501E+00
  34   34   34     F    9   --   6.48022263E+01  9.29746115E+00 -1.97878213E+00  7.20978322E+00
  35   35   35     F    9   --   6.90409756E+01  9.19335743E+00 -1.92426062E+00  7.20669212E+00
  36   36   36     F    9   --   7.04441014E+01  9.20568171E+00 -1.79263936E+00  7.21140892E+00
  37   37   37     F    9   --   6.90364588E+01  9.21021656E+00 -1.98024832E+00  7.18472745E+00
  38   38   38     Na   11  --   1.33352147E+02  1.07357696E+01  2.99294651E+00  6.76982990E+00
  39   39   39     Na   11  --   1.40882615E+02  1.07348161E+01  2.94584647E+00  6.78173690E+00
  40   40   40     Na   11  --   1.55174571E+02  1.07654206E+01  2.94192391E+00  6.77226338E+00
  41   41   41     Na   11  --   1.32828546E+02  1.09854014E+01  2.83404423E+00  6.78791553E+00
  42   42   42     Si   14  --   1.16475095E+02  1.36958872E+01  9.81063900E+00  3.59868661E+00
  43   43   43     Mn   25  --   1.33609921E+02  2.36614874E+01  6.65312541E+00  1.44438377E+01
  44   44   44     Se   34  --   1.38541197E+02  3.22046452E+01  6.50598288E+00  5.35434347E+00
  45   45   45     Pt   78  --   1.38110361E+02  7.62092994E+01  4.97782018E+00  1.73050398E+01
  46   46   46     Pt   78  --   1.45357198E+02  7.35593144E+01  5.02656773E+00  1.73243447E+01
  47   47   47     Pb   82  --   2.18206199E+02  7.81816480E+01  4.59099191E+00  1.53449513E+01
  48   48   48     Pb   82  --   2.04437852E+02  8.21419850E+01  4.76456732E+00  1.53893041E+01
  49   49   49     Pb   82  --   2.46167481E+02  7.78859357E+01  4.27988970E+00  1.53193338E+01
  50   50   50     Pb   82  --   2.37581891E+02  7.79050020E+01  4.72154002E+00  1.53781006E+01
------------------------------------------------------------------------------------------------
  Sum                            4.70594795E+03  9.15586970E+02 -5.88942228E-10  4.09000001E+02
```

critic2 took 26.5 s, reading the grids included, with 16 threads (AMD EPYC).

| Element | Valence | Mean N | Hirshfeld charge (e) | Bader charge (e) |
| --- | --- | --- | --- | --- |
| Na | 7 | 6.778 | +0.222 | +0.908 |
| Mn | 15 | 14.444 | +0.556 | +2.284 |
| Si | 4 | 3.599 | +0.401 | +3.346 |
| Pt | 18 | 17.315 | +0.685 | +1.996 |
| Pb | 16 | 15.358 | +0.642 | +1.656 |
| Se | 6 | 5.354 | +0.646 | +2.395 |
| C | 4 | 3.647 | +0.353 | +2.641 |
| F | 7 | 7.188 | -0.188 | -0.692 |

The nominal charges are oxidation states that were assumed with the composition, and not calculated, so they need not be this structure's. Against them the mean Bader charges are Na +0.91 for +1 (91%), Mn +2.28 for +4 (57%), Si +3.35 for +4 (84%), Pt +2.00 for +4 (50%), Pb +1.66 for +2 (83%), Se +2.39 for +4 (60%), C +2.64 for +4 (66%) and F -0.69 for -1 (69%).

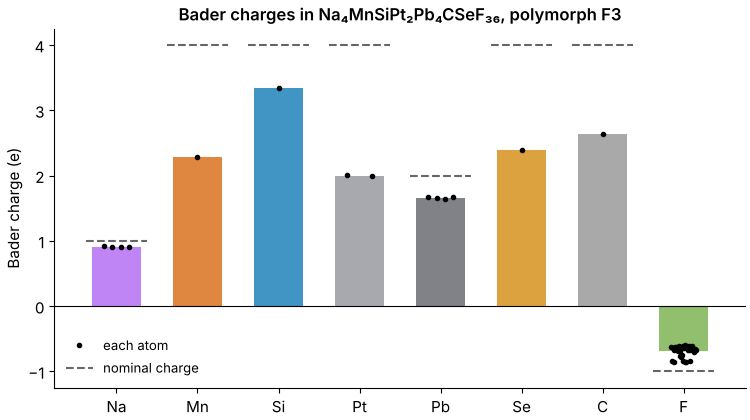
Ordering F3-5 (P1). The Bader charge of each atom (dots) and each element's mean (bars), with the assumed nominal charges (dashed).

Neighbours are pairs with no third atom in the sphere that they span, and within 1.2 times either atom's nearest distance, with each distance scaled by the two covalent radii. A contact with under a fifth of the density of the densest one between the same elements is left out, as is one whose line dips twice. Along each pair's straight line the density of all electrons was interpolated, and its least value found. That lies close to the bond critical point of an unbent bond. It is low where closed shells touch, and higher where electrons are shared. Its place divides the distance into two radii.

| Pair | Distance (Å) | In the cell | Least density (e/Å³) | First radius (Å) | Second radius (Å) |
| --- | --- | --- | --- | --- | --- |
| C–F30 | 1.319 | 1 | 2.072 | 0.44 | 0.88 |
| C–F7 | 1.322 | 1 | 2.069 | 0.44 | 0.89 |
| C–F32 | 1.325 | 1 | 2.053 | 0.44 | 0.89 |
| C–F5 | 1.338 | 1 | 1.990 | 0.45 | 0.88 |
| Se–F12 | 1.739 | 1 | 1.224 | 0.83 | 0.90 |
| Se–F10 | 1.796 | 1 | 1.084 | 0.88 | 0.92 |
| Se–F36 | 1.882 | 1 | 0.891 | 0.92 | 0.96 |
| Se–F34 | 1.913 | 1 | 0.834 | 0.96 | 0.96 |
| Se–F13 | 1.925 | 1 | 0.811 | 0.96 | 0.96 |
| Pt1–F21 | 1.914 | 1 | 0.959 | 1.00 | 0.92 |
| Pt2–F18 | 1.929 | 1 | 0.920 | 1.00 | 0.93 |
| Pt2–F26 | 1.936 | 1 | 0.915 | 1.01 | 0.93 |
| Pt1–F31 | 1.939 | 1 | 0.901 | 1.01 | 0.93 |
| Pt1–F24 | 1.939 | 1 | 0.886 | 1.01 | 0.93 |
| Pt1–F6 | 1.939 | 1 | 0.884 | 1.01 | 0.93 |
| Pt2–F3 | 1.946 | 1 | 0.866 | 1.01 | 0.93 |
| Pt1–F8 | 1.948 | 1 | 0.863 | 1.01 | 0.94 |
| Pt2–F23 | 1.949 | 1 | 0.885 | 1.01 | 0.94 |
| Pt2–F1 | 1.949 | 1 | 0.870 | 1.01 | 0.94 |
| Pt1–F29 | 1.960 | 1 | 0.838 | 1.02 | 0.94 |
| Pt2–F19 | 1.963 | 1 | 0.821 | 1.02 | 0.94 |
| Mn–F35 | 1.800 | 1 | 0.897 | 0.90 | 0.90 |
| Mn–F28 | 1.801 | 1 | 0.884 | 0.90 | 0.90 |
| Mn–F9 | 1.805 | 1 | 0.872 | 0.90 | 0.90 |
| Mn–F25 | 1.810 | 1 | 0.851 | 0.91 | 0.91 |
| Mn–F11 | 1.830 | 1 | 0.803 | 0.90 | 0.93 |
| Mn–F33 | 1.831 | 1 | 0.807 | 0.90 | 0.93 |
| Si–F27 | 1.651 | 1 | 0.899 | 0.69 | 0.96 |
| Si–F20 | 1.695 | 1 | 0.782 | 0.69 | 1.00 |
| Si–F2 | 1.696 | 1 | 0.780 | 0.70 | 1.00 |
| Si–F22 | 1.698 | 1 | 0.784 | 0.70 | 1.00 |
| Si–F17 | 1.708 | 1 | 0.756 | 0.70 | 1.01 |
| Si–F4 | 1.720 | 1 | 0.724 | 0.71 | 1.01 |
| Pb2–F16 | 2.248 | 1 | 0.448 | 1.21 | 1.03 |
| Pb4–F16 | 2.279 | 1 | 0.416 | 1.23 | 1.05 |
| Pb3–F15 | 2.300 | 1 | 0.403 | 1.24 | 1.06 |
| Pb3–F14 | 2.317 | 1 | 0.387 | 1.25 | 1.07 |
| Pb2–F3 | 2.427 | 1 | 0.281 | 1.31 | 1.12 |
| Pb4–F25 | 2.443 | 1 | 0.276 | 1.32 | 1.12 |
| Pb4–F19 | 2.446 | 1 | 0.269 | 1.32 | 1.13 |
| Pb2–F34 | 2.466 | 1 | 0.269 | 1.33 | 1.13 |
| Pb4–F24 | 2.481 | 1 | 0.256 | 1.34 | 1.14 |
| Pb1–F4 | 2.499 | 1 | 0.237 | 1.35 | 1.15 |
| Pb1–F14 | 2.502 | 1 | 0.256 | 1.35 | 1.15 |
| Pb1–F11 | 2.541 | 1 | 0.230 | 1.37 | 1.17 |
| Pb3–F17 | 2.544 | 1 | 0.230 | 1.37 | 1.17 |
| Pb1–F6 | 2.547 | 1 | 0.225 | 1.38 | 1.17 |
| Pb1–F15 | 2.552 | 1 | 0.229 | 1.38 | 1.17 |
| Pb4–F14 | 2.583 | 1 | 0.217 | 1.39 | 1.19 |
| Pb2–F8 | 2.589 | 1 | 0.207 | 1.40 | 1.19 |
| Pb4–F18 | 2.591 | 1 | 0.204 | 1.40 | 1.19 |
| Pb3–F36 | 2.601 | 1 | 0.197 | 1.40 | 1.20 |
| Pb2–F29 | 2.626 | 1 | 0.193 | 1.42 | 1.21 |
| Pb2–F2 | 2.672 | 1 | 0.173 | 1.44 | 1.23 |
| Pb1–F1 | 2.727 | 1 | 0.154 | 1.47 | 1.25 |
| Pb1–F19 | 2.737 | 1 | 0.150 | 1.48 | 1.26 |
| Pb1–F31 | 2.747 | 1 | 0.149 | 1.48 | 1.26 |
| Pb1–F35 | 2.906 | 1 | 0.102 | 1.57 | 1.34 |
| Na4–F21 | 2.179 | 1 | 0.163 | 1.02 | 1.15 |
| Na3–F27 | 2.187 | 1 | 0.162 | 1.01 | 1.18 |
| Na2–F22 | 2.195 | 1 | 0.156 | 1.03 | 1.16 |
| Na4–F28 | 2.206 | 1 | 0.157 | 1.01 | 1.19 |
| Na4–F20 | 2.215 | 1 | 0.150 | 1.02 | 1.20 |
| Na3–F8 | 2.232 | 1 | 0.142 | 1.03 | 1.21 |
| Na4–F17 | 2.251 | 1 | 0.132 | 1.04 | 1.22 |
| Na1–F2 | 2.252 | 1 | 0.134 | 1.04 | 1.22 |
| Na3–F6 | 2.272 | 1 | 0.128 | 1.05 | 1.23 |
| Na3–F26 | 2.274 | 1 | 0.129 | 1.05 | 1.23 |
| Na2–F9 | 2.281 | 1 | 0.125 | 1.05 | 1.23 |
| Na4–F15 | 2.283 | 1 | 0.136 | 1.05 | 1.23 |
| Na2–F23 | 2.290 | 1 | 0.130 | 1.05 | 1.24 |
| Na2–F11 | 2.296 | 1 | 0.119 | 1.06 | 1.24 |
| Na2–F31 | 2.298 | 1 | 0.125 | 1.06 | 1.24 |
| Na1–F33 | 2.308 | 1 | 0.116 | 1.06 | 1.25 |
| Na1–F13 | 2.333 | 1 | 0.109 | 1.07 | 1.26 |
| Na1–F18 | 2.373 | 1 | 0.101 | 1.09 | 1.28 |
| Na4–F13 | 2.375 | 1 | 0.100 | 1.09 | 1.28 |
| Na1–F29 | 2.381 | 1 | 0.095 | 1.10 | 1.29 |
| Na1–F3 | 2.402 | 1 | 0.094 | 1.10 | 1.30 |
| Na3–F35 | 2.416 | 1 | 0.090 | 1.11 | 1.30 |
| Na3–F33 | 2.515 | 1 | 0.070 | 1.16 | 1.36 |
| Na2–F1 | 2.565 | 1 | 0.062 | 1.15 | 1.41 |

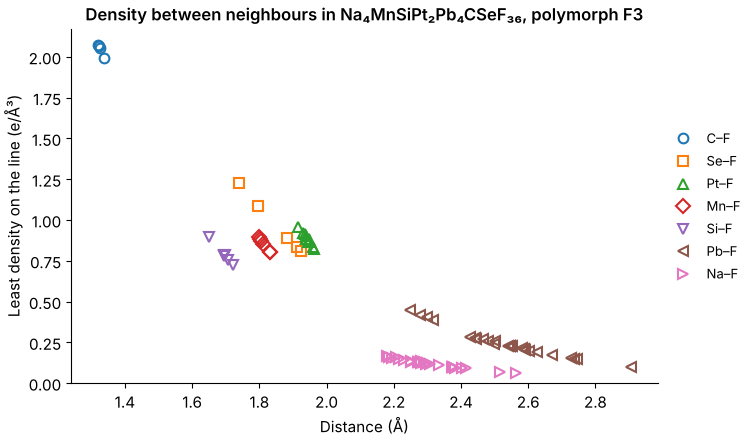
Ordering F3-5 (P1). The least electron density on the straight line between each pair of neighbours, against their distance.

This is the density in e/Å³ along the densest contact of each pair of elements, against the share of the way from the first atom to the second.

| Share | C–F, 1.32 Å | Se–F, 1.74 Å | Pt–F, 1.91 Å | Mn–F, 1.80 Å | Si–F, 1.65 Å | Pb–F, 2.25 Å | Na–F, 2.18 Å |
| --- | --- | --- | --- | --- | --- | --- | --- |
| 0.15 | 12.4 | 72.5 | 102 | 21.8 | 33.8 | 46 | 13.2 |
| 0.20 | 4.37 | 30.1 | 28.4 | 15.2 | 13.7 | 18.9 | 5.82 |
| 0.25 | 2.5 | 11.2 | 12.5 | 9.16 | 5.27 | 9.52 | 2.47 |
| 0.30 | 2.11 | 4.44 | 6.49 | 4.89 | 2.19 | 4.59 | 1.05 |
| 0.35 | 2.08 | 2.2 | 3.44 | 2.56 | 1.17 | 2.25 | 0.472 |
| 0.40 | 2.16 | 1.47 | 1.92 | 1.46 | 0.908 | 1.17 | 0.241 |
| 0.45 | 2.34 | 1.25 | 1.23 | 1 | 0.941 | 0.688 | 0.167 |
| 0.50 | 2.63 | 1.24 | 0.983 | 0.897 | 1.12 | 0.487 | 0.179 |
| 0.55 | 3.04 | 1.39 | 0.988 | 1.02 | 1.44 | 0.451 | 0.263 |
| 0.60 | 3.67 | 1.73 | 1.2 | 1.36 | 1.95 | 0.551 | 0.441 |
| 0.65 | 4.59 | 2.31 | 1.66 | 1.97 | 2.72 | 0.832 | 0.789 |
| 0.70 | 5.87 | 3.28 | 2.46 | 2.98 | 3.9 | 1.42 | 1.45 |
| 0.75 | 7.48 | 4.79 | 3.82 | 4.58 | 5.66 | 2.52 | 2.68 |
| 0.80 | 9.46 | 6.97 | 5.95 | 6.96 | 8.05 | 4.55 | 4.88 |
| 0.85 | 14 | 9.77 | 8.87 | 10.1 | 11.2 | 7.89 | 8.39 |

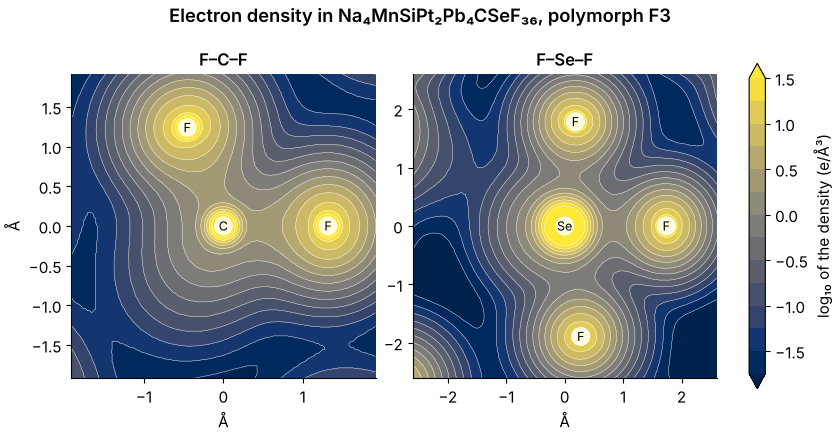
Ordering F3-5 (P1). The density of all electrons in planes through F–C–F and F–Se–F, with contours a quarter of a decade apart. Atoms within 0.35 Å of a plane are labelled.

The electron localisation function, ELF, is near 1 where electrons pair, 0.5 in a uniform gas, and near 0 between closed shells. It was found from the smooth valence orbitals, as the mean of the two spins', on a grid of 48×60×64 points, so it is only qualitative near a nucleus, and means nothing inside the cores. These are its values along the same lines.

| Share | C–F | Se–F | Pt–F | Mn–F | Si–F | Pb–F | Na–F |
| --- | --- | --- | --- | --- | --- | --- | --- |
| 0.25 | 0.45 | 0.65 | 0.67 | 0.66 | 0.23 | 0.16 | 0.30 |
| 0.30 | 0.65 | 0.67 | 0.52 | 0.56 | 0.41 | 0.17 | 0.33 |
| 0.35 | 0.78 | 0.69 | 0.33 | 0.40 | 0.59 | 0.26 | 0.20 |
| 0.40 | 0.84 | 0.70 | 0.20 | 0.23 | 0.71 | 0.33 | 0.05 |
| 0.45 | 0.85 | 0.71 | 0.14 | 0.14 | 0.77 | 0.28 | 0.01 |
| 0.50 | 0.85 | 0.71 | 0.17 | 0.22 | 0.80 | 0.17 | 0.06 |
| 0.55 | 0.83 | 0.73 | 0.33 | 0.41 | 0.82 | 0.15 | 0.28 |
| 0.60 | 0.80 | 0.76 | 0.57 | 0.64 | 0.84 | 0.30 | 0.57 |
| 0.65 | 0.75 | 0.78 | 0.73 | 0.79 | 0.83 | 0.57 | 0.75 |
| 0.70 | 0.68 | 0.77 | 0.79 | 0.81 | 0.81 | 0.76 | 0.82 |
| 0.75 | 0.60 | 0.72 | 0.76 | 0.77 | 0.76 | 0.81 | 0.83 |

| Pair | Mean ELF where the density is least |
| --- | --- |
| C–F | 0.75 |
| Se–F | 0.58 |
| Pt–F | 0.20 |
| Mn–F | 0.19 |
| Si–F | 0.70 |
| Pb–F | 0.09 |
| Na–F | 0.01 |

Only the outer shell of Si counts in this ELF, which raises it beside that element even where a bond is ionic. A high value there doesn't show covalent bonding.

Its maxima above 0.6 that lie over 0.45 Å from every nucleus mark bonding pairs, lone pairs, or the closed outer shell of an anion or a cation. One this close to a heavy atom can lie inside its core. In a void with almost no density the function is unreliable. Those over 0.5 Å beyond the nearest atom's covalent radius aren't listed. This is the highest beside each site.

| Nearest site | ELF | Fractional position | Distance (Å) | Next nearest | Its distance (Å) |
| --- | --- | --- | --- | --- | --- |
| Se | 0.98 | 0.979 0.600 0.219 | 0.75 | F34 | 2.04 |
| F32 | 0.88 | 0.688 0.600 0.016 | 0.56 | C | 1.59 |
| F7 | 0.88 | 0.896 0.333 0.938 | 0.57 | C | 1.61 |
| F30 | 0.88 | 0.646 0.417 0.109 | 0.55 | C | 1.54 |
| F5 | 0.87 | 0.646 0.450 0.812 | 0.54 | C | 1.61 |
| F12 | 0.87 | 0.229 0.383 0.062 | 0.55 | Se | 1.95 |
| F31 | 0.87 | 0.917 0.883 0.594 | 0.54 | Pt1 | 2.14 |
| F21 | 0.87 | 0.083 0.683 0.406 | 0.52 | Pt1 | 2.12 |
| F6 | 0.87 | 0.667 0.767 0.453 | 0.58 | Pt1 | 2.14 |
| F24 | 0.87 | 0.792 0.867 0.219 | 0.54 | Pt1 | 2.09 |
| F26 | 0.87 | 0.542 0.833 0.109 | 0.55 | Pt2 | 2.19 |
| F8 | 0.86 | 0.125 0.917 0.281 | 0.57 | Pt1 | 2.16 |
| F18 | 0.86 | 0.646 0.167 0.016 | 0.59 | Pt2 | 2.08 |
| F23 | 0.86 | 0.375 0.200 0.859 | 0.53 | Pt2 | 2.14 |
| F1 | 0.86 | 0.729 0.883 0.875 | 0.53 | Pt2 | 2.15 |
| F10 | 0.86 | 0.208 0.683 0.172 | 0.55 | Se | 1.97 |
| F29 | 0.86 | 0.646 0.100 0.438 | 0.54 | Pt1 | 2.18 |
| F3 | 0.86 | 0.333 0.183 0.172 | 0.58 | Na1 | 1.85 |
| F36 | 0.86 | 0.896 0.667 0.031 | 0.56 | Se | 2.05 |
| F19 | 0.86 | 0.354 0.900 0.969 | 0.52 | Pt2 | 2.10 |
| F34 | 0.86 | 0.938 0.417 0.109 | 0.53 | Se | 2.15 |
| F17 | 0.86 | 0.250 0.567 0.500 | 0.55 | Si | 2.05 |
| F25 | 0.86 | 0.021 0.150 0.797 | 0.54 | Mn | 2.00 |
| F35 | 0.86 | 0.188 0.900 0.625 | 0.52 | Mn | 2.02 |
| F2 | 0.86 | 0.562 0.400 0.312 | 0.56 | Si | 1.96 |
| F13 | 0.86 | 0.188 0.450 0.328 | 0.54 | Na4 | 1.99 |
| F27 | 0.86 | 0.583 0.617 0.328 | 0.54 | Si | 1.91 |
| F22 | 0.86 | 0.625 0.350 0.625 | 0.58 | Si | 1.99 |
| F20 | 0.86 | 0.812 0.500 0.422 | 0.54 | Si | 1.99 |
| F4 | 0.86 | 0.438 0.650 0.609 | 0.55 | Si | 1.99 |
| F9 | 0.85 | 0.917 0.117 0.594 | 0.56 | Na2 | 1.83 |
| F11 | 0.85 | 0.396 0.083 0.703 | 0.58 | Mn | 2.00 |
| F28 | 0.85 | 0.208 0.283 0.656 | 0.56 | Mn | 1.99 |
| F33 | 0.85 | 0.292 0.067 0.406 | 0.56 | Na3 | 2.03 |
| F16 | 0.85 | 0.979 0.167 0.078 | 0.53 | Pb2 | 2.35 |
| C | 0.85 | 0.771 0.433 0.938 | 0.58 | F7 | 0.74 |
| F15 | 0.85 | 0.875 0.583 0.750 | 0.55 | Pb3 | 2.40 |
| F14 | 0.85 | 0.271 0.717 0.875 | 0.53 | Pb3 | 2.45 |
| Mn | 0.74 | 0.208 0.067 0.641 | 0.47 | F25 | 1.57 |

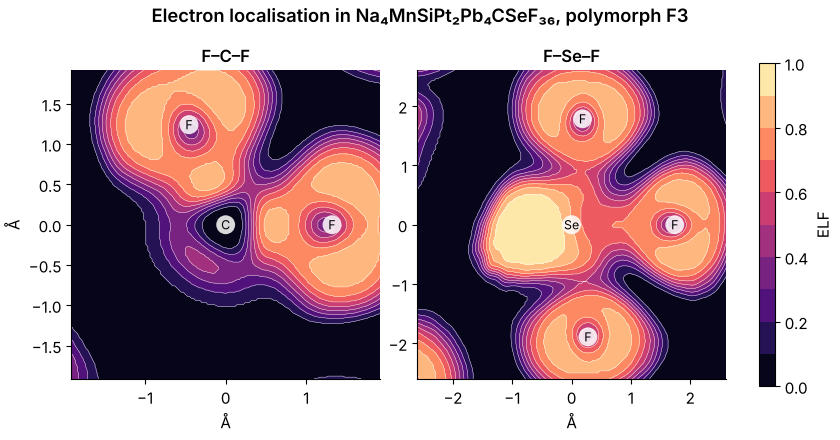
Ordering F3-5 (P1). The electron localisation function of the valence electrons in planes through F–C–F and F–Se–F. Atoms within 0.35 Å of a plane are labelled, and values inside their cores mean nothing. Any specks or ragged edges where the density is low are numerical noise.

VASP averages an electron's electrostatic energy in the smooth density over a small sphere round each nucleus. Between atoms of one element, a lower energy tends to bind the core electrons more tightly. It isn't a core level, which also feels exchange and correlation, and the true shape of the atom's own shells inside its sphere. So calculated core levels can split by more or less. These are VASP's values in eV, with the atoms in order of atomic number.

```
 average (electrostatic) potential at core
       1-126.9405       2-121.4923       3-121.0731       4-121.4515       5-121.1783
       6-123.3357       7-121.5047       8-123.2514       9-121.3675      10-120.9804
      11-121.2784      12-121.0864      13-122.3744      14-121.2530      15-120.0190
      16-119.8414      17-119.8281      18-121.0580      19-121.4637      20-121.5331
      21-121.0209      22-120.9597      23-120.7049      24-120.5395      25-121.2249
      26-121.0187      27-120.5433      28-120.4656      29-120.7052      30-121.3170
      31-123.2933      32-121.0493      33-123.2778      34-121.0010      35-120.8974
      36-120.7030      37-121.4950      38 -51.2263      39 -50.7947      40 -50.7047
      41 -50.6162      42 -91.5001      43-100.9436      44 -65.1814      45-102.4311
      46-102.3815      47 -59.7351      48 -59.3055      49 -59.7463      50 -59.4337
```

| Site | Energy at the core (eV) | Below the element's mean (eV) | Madelung potential of the Bader charges (V) | Of the nominal charges (V) |
| --- | --- | --- | --- | --- |
| Na1 | -51.226 | +0.39 | -10.39 | -12.97 |
| Na2 | -50.795 | -0.04 | -10.10 | -12.28 |
| Na3 | -50.705 | -0.13 | -10.24 | -12.30 |
| Na4 | -50.616 | -0.22 | -9.99 | -12.27 |
| Mn | -100.944 | 0.00 | -24.02 | -39.27 |
| Si | -91.500 | 0.00 | -34.89 | -42.22 |
| Pt1 | -102.431 | +0.02 | -19.44 | -35.41 |
| Pt2 | -102.382 | -0.02 | -20.20 | -37.02 |
| Pb1 | -59.735 | +0.18 | -14.03 | -17.73 |
| Pb2 | -59.306 | -0.25 | -14.09 | -17.88 |
| Pb3 | -59.746 | +0.19 | -14.08 | -18.54 |
| Pb4 | -59.434 | -0.12 | -14.69 | -18.61 |
| C | -126.941 | 0.00 | -31.58 | -47.93 |
| Se | -65.181 | 0.00 | -22.84 | -36.86 |
| F1 | -121.492 | +0.23 | +7.58 | +13.05 |
| F2 | -121.073 | -0.19 | +12.80 | +14.15 |
| F3 | -121.451 | +0.19 | +7.37 | +12.75 |
| F4 | -121.178 | -0.09 | +12.98 | +14.51 |
| F5 | -123.336 | +2.07 | +13.35 | +19.56 |
| F6 | -121.505 | +0.24 | +8.28 | +14.65 |
| F7 | -123.251 | +1.99 | +12.84 | +19.30 |
| F8 | -121.368 | +0.10 | +8.02 | +14.08 |
| F9 | -120.980 | -0.29 | +9.21 | +14.73 |
| F10 | -121.278 | +0.01 | +7.58 | +12.84 |
| F11 | -121.086 | -0.18 | +9.02 | +14.43 |
| F12 | -122.374 | +1.11 | +7.62 | +12.83 |
| F13 | -121.253 | -0.01 | +8.85 | +12.94 |
| F14 | -120.019 | -1.25 | +7.66 | +8.60 |
| F15 | -119.841 | -1.42 | +7.91 | +8.90 |
| F16 | -119.828 | -1.44 | +6.70 | +7.95 |
| F17 | -121.058 | -0.21 | +12.70 | +14.16 |
| F18 | -121.464 | +0.20 | +7.00 | +12.53 |
| F19 | -121.533 | +0.27 | +7.59 | +13.12 |
| F20 | -121.021 | -0.25 | +14.04 | +16.25 |
| F21 | -120.960 | -0.31 | +7.78 | +14.87 |
| F22 | -120.705 | -0.56 | +12.92 | +14.31 |
| F23 | -120.540 | -0.73 | +6.18 | +11.50 |
| F24 | -121.225 | -0.04 | +8.31 | +15.22 |
| F25 | -121.019 | -0.25 | +8.14 | +13.35 |
| F26 | -120.543 | -0.72 | +6.25 | +12.03 |
| F27 | -120.466 | -0.80 | +12.63 | +14.40 |
| F28 | -120.705 | -0.56 | +8.39 | +13.53 |
| F29 | -121.317 | +0.05 | +8.03 | +13.73 |
| F30 | -123.293 | +2.03 | +12.58 | +18.73 |
| F31 | -121.049 | -0.22 | +7.18 | +12.96 |
| F32 | -123.278 | +2.01 | +13.02 | +19.47 |
| F33 | -121.001 | -0.27 | +9.23 | +14.25 |
| F34 | -120.897 | -0.37 | +8.40 | +13.02 |
| F35 | -120.703 | -0.56 | +8.01 | +13.32 |
| F36 | -121.495 | +0.23 | +8.64 | +13.19 |

The Madelung potentials are Ewald sums over point charges at the other nuclei. A higher one binds electrons more tightly, but it leaves out the atom's own charge and the shapes of its neighbours, so it need not follow small shifts. Their energy, E = ½ Σ qV, is -7.56 eV per atom with the Bader charges and -16.49 with the nominal ones.

### Means over the orderings

The weights are scaled to add to one: 0.844 and 0.156. The spread is the weighted standard deviation.

| Element | Bader charge (e) | Spread between orderings (e) | Volume (Å³) |
| --- | --- | --- | --- |
| Na | +0.908 | 0.000 | 8.54 |
| Mn | +2.280 | 0.002 | 6.14 |
| Si | +3.346 | 0.000 | 2.36 |
| Pt | +1.997 | 0.001 | 12.45 |
| Pb | +1.656 | 0.000 | 20.99 |
| Se | +2.395 | 0.000 | 11.50 |
| C | +2.642 | 0.000 | 1.72 |
| F | -0.692 | 0.000 | 14.75 |

| Pair | Distance (Å) | Least density (e/Å³) | Orderings that have it |
| --- | --- | --- | --- |
| C–F | 1.326 | 2.047 | F3-1 (P1) and F3-5 (P1) |
| Se–F | 1.848 | 0.973 | F3-1 (P1) and F3-5 (P1) |
| Pt–F | 1.944 | 0.879 | F3-1 (P1) and F3-5 (P1) |
| Mn–F | 1.810 | 0.861 | F3-1 (P1) and F3-5 (P1) |
| Si–F | 1.695 | 0.787 | F3-1 (P1) and F3-5 (P1) |
| Pb–F | 2.538 | 0.245 | F3-1 (P1) and F3-5 (P1) |
| Na–F | 2.321 | 0.119 | F3-1 (P1) and F3-5 (P1) |

## Elastic constants of Na4MnSiPt2Pb4CSeF36, polymorph F3

The elastic tensor says how hard the crystal is to deform in each way, and so whether it is mechanically stable, how stiff a polycrystal or a film of it would be, and how fast sound travels in it. It is found here by straining the cell a little, relaxing the atoms and reading the stress.

This polymorph has several orderings, and the values are for one of them: F3-1, 50 atoms in P1, standing for 84% of the weight at 300 K.

### The set-up

The calculations are in VASP, with the projector augmented-wave method, plane waves up to 600 eV and r²SCAN+rVV10 with a Hubbard U of 2.5 eV on Mn's d shell (fitted to HSE06's moment). The cell has 50 atoms, and its k-mesh is 3×2×2, centred on Γ. There is no spin–orbit coupling. Every distorted cell keeps that mesh and the same Fourier grids, of which the finer is 192×250×270, so that the errors of the grids cancel between cells. VASP calculates one fixed geometry at a time, which is called a point, and a quasi-Newton optimiser outside it moves the atoms between points, with a first guess at the curvatures that it corrects as it goes. The U comes from a separate calculation on this compound, and is held fixed as the cell is strained. No error bar here covers its uncertainty. The spins are parallel, since no other order had been established for this structure in a cell of this size. The cell's moment is 3.00 μB, and the moments within the atoms' spheres are 2.50 μB on Mn.

The U and these settings move the minimum a little, so the cell was relaxed again, from where an earlier relaxation had ended, and then the atoms alone. The points' volumes were 695.52, 681.70, 695.27, 695.27, 695.27, 695.27, 695.27, 695.27, 695.27, 695.27, 695.27, 695.27 and 695.27 Å³. The second is a deliberate change, which tests the stress against the energy. A soft crystal's stress depends strongly on where its atoms sit, so the limit on forces is 3 meV/Å, or 6 after eight points. VASP's input for the last of these points was:

```
ENCUT = 600
PREC = Normal
LASPH = True
GGA_COMPAT = False
LMAXMIX = 6
LREAL = False
ISIF = 2
ALGO = Normal
EDIFF = 2.5e-06
NELM = 100
NELMIN = 14
NBANDS = 251
ISMEAR = 0
SIGMA = 0.03
NGXF = 192
NGYF = 250
NGZF = 270
NGX = 48
NGY = 64
NGZ = 64
AMIX = 0.2
AMIX_MAG = 0.6
BMIX_MAG = 0.3
AMIN = 0.03
ISPIN = 2
MAGMOM = 0.0 0.0 0.0 0.0 0.0 0.0 0.0 0.0 0.0 0.0 0.0 0.0 0.0 0.0 0.0 0.0 0.0 0.0 0.0 0.0 0.0 0.0 0.0 0.0 0.0 0.0 0.0 0.0 0.0 0.0 0.0 0.0 0.0 0.0 0.0 0.0 0.0 0.0 0.0 0.0 0.0 0.0 2.733 0.0 0.0 0.0 0.0 0.0 0.0 0.0
LDAU = True
LDAUTYPE = 2
LDAUL = -1 -1 -1 -1 2 -1 -1 -1
LDAUU = 0.0 0.0 0.0 0.0 2.5 0.0 0.0 0.0
LDAUJ = 0 0 0 0 0 0 0 0
METAGGA = R2SCAN
LUSE_VDW = True
IVDW_NL = 2
BPARAM = 11.95
CPARAM = 0.0093
```

At the first point the electrons settled in these cycles, whose columns are the step, the energy in eV, its change, the change of the band energy, the number of evaluations, and the residuals of the orbitals and of the density:

```
DAV:   1     0.104467388173E+05    0.10447E+05   -0.19799E+05  9945   0.246E+03
DAV:   2     0.206085917065E+04   -0.83859E+04   -0.77672E+04 10740   0.124E+03
DAV:   3    -0.337944567591E+03   -0.23988E+04   -0.22669E+04 12600   0.629E+02
DAV:   4    -0.776032193679E+03   -0.43809E+03   -0.42747E+03 15075   0.321E+02
DAV:   5    -0.800131151531E+03   -0.24099E+02   -0.23523E+02 15615   0.797E+01
DAV:   6    -0.801951804653E+03   -0.18207E+01   -0.17956E+01 14595   0.184E+01    0.903E+01
DAV:   7    -0.618411820216E+03    0.18354E+03   -0.14709E+02 13425   0.603E+01    0.663E+01
DAV:   8    -0.618678444509E+03   -0.26662E+00   -0.39799E+02 14700   0.733E+01    0.102E+02
DAV:   9    -0.613383952579E+03    0.52945E+01   -0.13266E+01 14955   0.168E+01    0.941E+01
DAV:  10    -0.609551405110E+03    0.38325E+01   -0.33287E+00 15495   0.992E+00    0.869E+01
DAV:  11    -0.603704374356E+03    0.58470E+01   -0.33309E+01 14850   0.203E+01    0.415E+01
DAV:  12    -0.607494361541E+03   -0.37900E+01   -0.17768E+00 14220   0.127E+01    0.341E+01
DAV:  13    -0.609216829674E+03   -0.17225E+01   -0.45396E+00 15075   0.279E+01    0.259E+01
DAV:  14    -0.609952673315E+03   -0.73584E+00   -0.16678E+00 15165   0.817E+00    0.218E+01
DAV:  15    -0.610049418114E+03   -0.96745E-01   -0.54730E-01 14820   0.556E+00    0.156E+01
DAV:  16    -0.609441765540E+03    0.60765E+00   -0.34387E-01 14520   0.824E+00    0.104E+01
DAV:  17    -0.609039002665E+03    0.40276E+00   -0.27068E-01 15255   0.640E+00    0.734E+00
DAV:  18    -0.608856725961E+03    0.18228E+00   -0.83556E-02 16140   0.339E+00    0.647E+00
DAV:  19    -0.608660510478E+03    0.19622E+00   -0.58785E-02 15345   0.427E+00    0.494E+00
DAV:  20    -0.608472215812E+03    0.18829E+00   -0.93395E-02 15690   0.512E+00    0.329E+00
DAV:  21    -0.608291935071E+03    0.18028E+00   -0.16998E-01 15555   0.818E+00    0.915E-01
DAV:  22    -0.608289251675E+03    0.26834E-02   -0.18955E-01 14925   0.252E+00    0.884E-01
DAV:  23    -0.608302932452E+03   -0.13681E-01   -0.23355E-02 14190   0.249E+00    0.136E+00
DAV:  24    -0.608304039700E+03   -0.11072E-02   -0.10731E-02 14640   0.494E-01    0.108E+00
DAV:  25    -0.608292486237E+03    0.11553E-01   -0.41243E-03 14610   0.144E+00    0.622E-01
DAV:  26    -0.608285968943E+03    0.65173E-02   -0.78675E-03 15225   0.148E+00    0.329E-01
DAV:  27    -0.608285923900E+03    0.45043E-04   -0.56232E-03 14190   0.314E-01    0.270E-01
DAV:  28    -0.608285356811E+03    0.56709E-03   -0.34368E-04 15675   0.293E-01    0.202E-01
DAV:  29    -0.608285129569E+03    0.22724E-03   -0.50515E-04 15330   0.193E-01    0.161E-01
DAV:  30    -0.608284976329E+03    0.15324E-03   -0.20486E-04 14835   0.212E-01    0.940E-02
DAV:  31    -0.608284933878E+03    0.42451E-04   -0.66629E-05 15480   0.916E-02    0.672E-02
DAV:  32    -0.608284927713E+03    0.61650E-05   -0.55304E-05 13965   0.390E-02    0.482E-02
DAV:  33    -0.608284913784E+03    0.13928E-04   -0.35316E-06  6990   0.557E-02    0.312E-02
DAV:  34    -0.608284914701E+03   -0.91630E-06   -0.17417E-05 11040   0.183E-02
```

For each point the next listing has VASP's last cycle, its energy in eV and its stress, and then the largest force. The stress is in kbar, in the order xx, yy, zz, xy, yz, zx, and is positive in compression. Below, stresses are multiplied by −0.1, to be in GPa and positive in tension, and are put in the order xx, yy, zz, yz, xz, xy.

```
point 1
DAV:  34    -0.608284914701E+03   -0.91630E-06   -0.17417E-05 11040   0.183E-02
   1 F= -.60828491E+03 E0= -.60828491E+03  d E =-.296741E-18  mag=     3.0004
  in kB      -3.82618    -3.78257    -3.55310     0.04268    -0.01281     0.03691
  largest force 142.1 meV/Å
point 2
DAV:  15    -0.608254564895E+03    0.12554E-05   -0.20204E-06  5445   0.127E-02
   1 F= -.60825456E+03 E0= -.60825456E+03  d E =-.676849E-36  mag=     3.0000
  in kB       3.56261     3.52058     3.90300     0.07462     0.11904     0.14215
  largest force 149.2 meV/Å
point 3
DAV:  16    -0.608286924649E+03   -0.12436E-05   -0.14587E-06  5280   0.113E-02
   1 F= -.60828692E+03 E0= -.60828692E+03  d E =-.717718E-16  mag=     3.0000
  in kB      -4.12646    -4.12532    -4.11564    -0.02896     0.01088     0.00969
  largest force 10.0 meV/Å
point 4
DAV:   5    -0.608286925826E+03   -0.43205E-07   -0.32859E-07  4800   0.539E-03
   1 F= -.60828693E+03 E0= -.60828693E+03  d E =-.367365E-15  mag=     3.0000
  in kB      -4.14047    -4.13885    -4.12762    -0.02861     0.01111     0.00744
  largest force 8.9 meV/Å
point 5
DAV:   9    -0.608286788252E+03    0.38748E-06   -0.16864E-05 10275   0.207E-02
   1 F= -.60828679E+03 E0= -.60828679E+03  d E =-.253689E-14  mag=     3.0000
  in kB      -4.04468    -4.02608    -3.91413     0.12102    -0.04485    -0.00769
  largest force 12.3 meV/Å
point 6
DAV:   7    -0.608287141156E+03    0.58691E-06   -0.19494E-05  8445   0.165E-02
   1 F= -.60828714E+03 E0= -.60828714E+03  d E =-.322228E-13  mag=     3.0000
  in kB      -4.17639    -4.19347    -4.01031     0.04718    -0.01541     0.02479
  largest force 10.0 meV/Å
point 7
DAV:  13    -0.608257954543E+03   -0.10425E-05   -0.13124E-06  5520   0.118E-02
   1 F= -.60825795E+03 E0= -.60825795E+03  d E =-.164532E-12  mag=     3.0000
  in kB      -5.61146    -6.01415    -5.53988    -0.04740     0.40714     0.60882
  largest force 490.4 meV/Å
point 8
DAV:  14    -0.608286791513E+03   -0.19569E-05   -0.56062E-06  8055   0.125E-02
   1 F= -.60828679E+03 E0= -.60828679E+03  d E =-.697554-148  mag=     3.0000
  in kB      -4.17891    -4.13627    -3.99242    -0.02962     0.01310     0.00094
  largest force 28.9 meV/Å
point 9
DAV:  14    -0.608287120637E+03   -0.52372E-07   -0.15605E-07  4800   0.328E-03
   1 F= -.60828712E+03 E0= -.60828712E+03  d E =-.492024-140  mag=     3.0000
  in kB      -4.14077    -4.15277    -3.97730     0.02743    -0.00845     0.03248
  largest force 7.6 meV/Å
point 10
DAV:  14    -0.608287164797E+03   -0.66211E-08   -0.65863E-08  4800   0.229E-03
   1 F= -.60828716E+03 E0= -.60828716E+03  d E =-.455725-135  mag=     3.0000
  in kB      -4.19116    -4.18944    -4.06019     0.02662    -0.00499     0.03246
  largest force 6.5 meV/Å
point 11
DAV:  14    -0.608287189184E+03   -0.83601E-08   -0.83830E-08  4800   0.243E-03
   1 F= -.60828719E+03 E0= -.60828719E+03  d E =-.100117-133  mag=     3.0000
  in kB      -4.22139    -4.17299    -4.02771     0.05011    -0.00806     0.02921
  largest force 5.5 meV/Å
point 12
DAV:  14    -0.608287190775E+03   -0.57917E-08   -0.53424E-08  4800   0.201E-03
   1 F= -.60828719E+03 E0= -.60828719E+03  d E =-.577829-133  mag=     3.0000
  in kB      -4.18856    -4.16101    -4.00971     0.05419    -0.01353     0.04186
  largest force 2.1 meV/Å
point 13
DAV:  14    -0.608287190770E+03   -0.10477E-08   -0.86838E-09  4665   0.968E-04
   1 F= -.60828719E+03 E0= -.60828719E+03  d E =-.110119-132  mag=     3.0000
  in kB      -4.18923    -4.16195    -4.01023     0.05434    -0.01339     0.04175
  largest force 2.1 meV/Å
```

The last point's cell, and its atoms' positions in Å and forces in eV/Å, follow. The atoms are in the order 1 C, 36 F, 4 Na, 1 Si, 1 Mn, 1 Se, 2 Pt and 4 Pb.

```
  volume of cell :      695.27
      direct lattice vectors                 reciprocal lattice vectors
     7.586374587 -0.001698179 -0.000150869     0.131803454 -0.049397720 -0.038023823
     3.476566196  9.276782984 -0.000749406     0.000024099  0.107786841 -0.001456280
     2.899567118  0.132815393  9.878338317     0.000002015  0.000007423  0.101230909

 POSITION                                       TOTAL-FORCE (eV/Angst)
 -----------------------------------------------------------------------------------
      9.56911      4.38733      9.45230         0.000951     -0.000290      0.000299
     11.02886      8.77543      8.38503         0.000092     -0.000265      0.000107
      6.79000      3.45134      3.52778        -0.000064      0.000149     -0.000154
      3.23522      1.34669      1.54019         0.000378      0.000218      0.000087
      7.70892      5.66632      5.95038         0.000221     -0.000408      0.000526
      8.63022      4.21290      8.51830        -0.000874     -0.000407      0.000690
      9.06885      7.84869      4.53279         0.000325     -0.000764     -0.000211
     10.66750      3.76462      9.06531        -0.001142      0.001476     -0.000941
      4.83748      8.70376      3.37589         0.000341      0.000513     -0.000127
      9.35135      1.60354      5.60164        -0.000018     -0.000194     -0.000326
      4.38717      6.09713      1.25886        -0.000104     -0.000064      0.000138
      5.36372      0.51466      6.55112        -0.000019     -0.000134     -0.000050
      3.46721      4.07009      0.42743        -0.000168      0.000239      0.000011
      3.71737      3.96157      2.82038         0.000016      0.000253     -0.000098
      6.92231      6.86367      8.16573        -0.000351      0.000043      0.000145
     11.12435      5.82234      7.00778        -0.000242      0.000104     -0.000112
      8.06881      1.14255      1.08853        -0.000179     -0.000155     -0.000091
      5.62208      4.94789      5.09425        -0.000234     -0.000414      0.000341
      5.56028      1.08877      0.49842        -0.000130     -0.000090      0.000022
      8.56692      8.86374      9.32303         0.000038     -0.000024      0.000488
      8.88257      4.25080      4.42971         0.000255      0.000449     -0.000360
     11.17789      6.54767      4.00866         0.001168      0.000159      0.000020
      7.17577      3.37217      5.88826         0.000378     -0.000210     -0.000061
      6.54161      1.95794      8.64469        -0.000032      0.000697     -0.000180
     10.17401      8.05136      2.24550        -0.000204      0.000009      0.000383
      2.99903      1.01467      7.92540         0.000211      0.000115      0.000026
      7.57711      8.14369      1.24234        -0.000088      0.000261     -0.000317
      7.26238      5.80039      3.57582        -0.000774      0.000361     -0.000362
      4.00381      2.94415      6.30631        -0.000089      0.000226      0.000016
      6.84004      0.77739      3.84214        -0.000168     -0.000332      0.000257
      6.25159      3.76145      0.72553         0.001189     -0.001140      0.000410
     11.18693      8.49801      5.68447         0.000075      0.000044      0.000250
      9.79791      5.68612      9.59199        -0.000169      0.000146      0.000140
      3.97298      1.11612      4.15769         0.000107     -0.000252     -0.000449
      8.95694      4.01525      1.57393        -0.000145      0.000192     -0.000518
      6.67087      8.45059      5.82372         0.000148     -0.000337      0.000046
      9.66323      6.00866      0.11830        -0.000445      0.000011      0.000197
      5.24853      2.14463      2.57223         0.000230      0.000126      0.000138
      7.44692      1.31357      6.67082         0.000060     -0.000118      0.000080
      7.01611      7.98027      3.48219         0.000135     -0.000903     -0.000008
      3.39502      4.65021      5.04669         0.000254      0.000210     -0.000518
      7.24321      4.58815      4.69783         0.000142     -0.000018     -0.000141
     10.73935      8.27158      3.95013        -0.000708      0.000221      0.000072
      2.86278      5.19006      1.60794         0.000001      0.000059      0.000064
      3.85608      0.33234      0.00033         0.000012      0.000072      0.000608
      3.55780      1.06167      6.06756         0.000548     -0.000276     -0.000152
      9.11969      7.35809      7.07587        -0.000339      0.000247     -0.000241
      8.95865      1.97483      2.96878        -0.000120     -0.000052      0.000269
      5.58560      5.02173      7.65780        -0.000167      0.000200     -0.000182
      6.16068      8.74168      9.77772        -0.000298      0.000045     -0.000229
 -----------------------------------------------------------------------------------
    total drift:                               -0.014665     -0.007045      0.005676
```

This is the unstrained structure of polymorph F3. Reduced by its symmetry, with the conventional cell in Å and degrees and one atom of each site, it is:

```
P1; a 7.586, b 9.907, c 10.296, α 83.6, β 73.6, γ 69.5
Na 0.488 0.228 0.260
Na 0.663 0.132 0.675
Na 0.398 0.855 0.353
Na 0.026 0.494 0.511
Mn 0.857 0.886 0.400
Si 0.549 0.488 0.476
Pt 0.492 0.036 0.000
Pt 0.186 0.106 0.614
Pb 0.569 0.783 0.716
Pb 0.970 0.209 0.301
Pb 0.197 0.530 0.775
Pb 0.008 0.928 0.990
C 0.685 0.459 0.957
Se 0.060 0.557 0.163
F 0.701 0.934 0.849
F 0.590 0.367 0.357
F 0.301 0.143 0.156
F 0.510 0.602 0.602
F 0.605 0.442 0.862
F 0.635 0.840 0.459
F 0.875 0.393 0.918
F 0.079 0.933 0.342
F 0.940 0.165 0.567
F 0.229 0.655 0.127
F 0.432 0.046 0.663
F 0.240 0.438 0.043
F 0.187 0.423 0.286
F 0.263 0.728 0.827
F 0.912 0.618 0.709
F 0.966 0.122 0.110
F 0.303 0.526 0.516
F 0.660 0.117 0.050
F 0.337 0.942 0.944
F 0.792 0.452 0.448
F 0.997 0.700 0.406
F 0.555 0.355 0.596
F 0.437 0.199 0.875
F 0.858 0.865 0.227
F 0.044 0.098 0.802
F 0.549 0.876 0.126
F 0.535 0.620 0.362
F 0.142 0.308 0.638
F 0.717 0.078 0.389
F 0.611 0.405 0.073
F 0.839 0.908 0.576
F 0.646 0.599 0.971
F 0.310 0.114 0.421
F 0.922 0.431 0.159
F 0.240 0.903 0.590
F 0.972 0.648 0.012
Na has 6 or 7 F at 2.17–2.65 Å; Mn has 6 F at 1.78–1.84 Å; Si has 6 F at 1.65–1.72 Å; Pt has 6 F at 1.93–1.96 Å; Pb has 4 to 9 F at 2.24–2.96 Å; Se has 5 F at 1.74–1.93 Å; C has 4 F at 1.32–1.34 Å.
```

Tensors and directions refer to the frame that has x along a and y in the plane of a and b. In it the conventional cell's vectors, in Å, are:

```
a = 7.5864 -0.0017 -0.0002
b = 3.4766 9.2768 -0.0007
c = 2.8996 0.1328 9.8783
```

### The strained cells

Hooke's law in Voigt's notation is σ = C ε, where the indices 1 to 6 stand for xx, yy, zz, yz, xz and xy, and a shear is the engineering strain, twice the tensor's entry. The symmetry of this cell leaves 21 independent constants. Each strain gives six stresses, and 6 strains fix them all. Each is taken with both signs, and half the difference of the two stresses is used, which cancels the stress at rest and the term of second order. In each run the first point has the atoms carried along by the strain, and the later ones relax them at a fixed cell. The last geometry is calculated again, from its own orbitals, since the stress settles later than the energy. The forces' change between such repeats is their noise, and can take them a little over the limit.

Strain 1 is ε₁ = 1%.

```
point 1
DAV:  34    -0.608246195701E+03    0.43390E-06   -0.24191E-06  5910   0.147E-02
   1 F= -.60824620E+03 E0= -.60824620E+03  d E =-.264971E-11  mag=     3.0002
  in kB     -22.93691    -9.42941    -9.10129    -0.27164    -0.57646    -0.60250
  largest force 448.4 meV/Å
point 2
DAV:  11    -0.608273630915E+03   -0.17128E-05   -0.34967E-06  6045   0.148E-02
   1 F= -.60827363E+03 E0= -.60827363E+03  d E =-.170217-132  mag=     3.0000
  in kB      -9.87305    -6.03576    -6.01088     0.06447    -0.41556     0.17637
  largest force 20.5 meV/Å
point 3
DAV:   9    -0.608273714126E+03    0.94865E-06   -0.23409E-05 12765   0.243E-02
   1 F= -.60827371E+03 E0= -.60827371E+03  d E =-.182098-127  mag=     3.0000
  in kB     -10.12743    -5.89329    -6.01384    -0.03481    -0.32899     0.08050
  largest force 11.9 meV/Å
point 4
DAV:   7    -0.608274053436E+03    0.39922E-06   -0.15944E-05  8790   0.180E-02
   1 F= -.60827405E+03 E0= -.60827405E+03  d E =-.272287-123  mag=     3.0000
  in kB     -10.42426    -6.02131    -6.11305    -0.01467    -0.33408     0.03287
  largest force 14.7 meV/Å
point 5
DAV:  14    -0.608251821975E+03   -0.19590E-05   -0.26307E-06  6285   0.121E-02
   1 F= -.60825182E+03 E0= -.60825182E+03  d E =-.158582-105  mag=     3.0000
  in kB     -12.35388    -7.12204    -7.51275     0.35078    -0.25317     0.04300
  largest force 413.5 meV/Å
point 6
DAV:  14    -0.608273662319E+03   -0.30946E-06   -0.22567E-06  6480   0.109E-02
   1 F= -.60827366E+03 E0= -.60827366E+03  d E =-.180554-104  mag=     3.0000
  in kB     -10.22511    -6.01830    -5.93145    -0.08708    -0.40709     0.00141
  largest force 32.3 meV/Å
point 7
DAV:  14    -0.608274080280E+03   -0.43437E-07   -0.25932E-07  4800   0.456E-03
   1 F= -.60827408E+03 E0= -.60827408E+03  d E =-.215044-101  mag=     3.0000
  in kB     -10.34735    -5.96828    -6.08666    -0.00519    -0.36862     0.03166
  largest force 6.9 meV/Å
point 8
DAV:  14    -0.608274138621E+03   -0.11569E-08   -0.92105E-08  4800   0.276E-03
   1 F= -.60827414E+03 E0= -.60827414E+03  d E =-.370412-102  mag=     3.0000
  in kB     -10.31708    -6.02754    -6.07607     0.00059    -0.41213     0.03811
  largest force 8.2 meV/Å
point 9
DAV:  14    -0.608274165906E+03   -0.21202E-07   -0.70287E-08  4800   0.245E-03
   1 F= -.60827417E+03 E0= -.60827417E+03  d E =-.900451-102  mag=     3.0000
  in kB     -10.26295    -6.01868    -6.07083    -0.02004    -0.39434     0.03849
  largest force 4.3 meV/Å
point 10
DAV:  14    -0.608274165942E+03   -0.96043E-09   -0.73812E-09  4800   0.873E-04
   1 F= -.60827417E+03 E0= -.60827417E+03  d E =-.982145-102  mag=     3.0000
  in kB     -10.26460    -6.01983    -6.07200    -0.02024    -0.39418     0.03867
  largest force 4.1 meV/Å
```

The last point's cell, positions and forces are:

```
  volume of cell :      702.23
      direct lattice vectors                 reciprocal lattice vectors
     7.662238300 -0.001698200 -0.000150900     0.130498470 -0.049397721 -0.038023823
     3.511331900  9.276783000 -0.000749400     0.000023860  0.107786840 -0.001456280
     2.928562800  0.132815400  9.878338300     0.000001995  0.000007422  0.101230910

 POSITION                                       TOTAL-FORCE (eV/Angst)
 -----------------------------------------------------------------------------------
      9.66466      4.39635      9.44873         0.000220     -0.000906      0.000356
     11.12552      8.74778      8.40072        -0.000136     -0.000081      0.000235
      6.88077      3.44828      3.51854        -0.000247      0.000040      0.000231
      3.26714      1.34082      1.54410         0.000134     -0.000364     -0.000118
      7.76657      5.67072      5.94990         0.000423     -0.000035     -0.000592
      8.72304      4.23730      8.51448         0.002358     -0.000197      0.000584
      9.16109      7.85577      4.52530         0.000230      0.000242     -0.000719
     10.76027      3.77460      9.05392        -0.003130      0.000720      0.002530
      4.86605      8.69963      3.38514        -0.000457     -0.000154     -0.000152
      9.45868      1.59458      5.61668         0.000348     -0.000304      0.000239
      4.41694      6.09526      1.25623         0.000397      0.000810      0.000475
      5.40941      0.52047      6.54669        -0.000337      0.000027     -0.000209
      3.50165      4.06961      0.41638        -0.000380      0.000392     -0.000167
      3.74927      3.95955      2.81288        -0.000152     -0.000090     -0.000171
      6.99639      6.87971      8.16229         0.000097     -0.000178      0.000491
     11.24239      5.83582      6.99808        -0.000026      0.000294      0.000273
      8.14337      1.15416      1.09611         0.000036     -0.000348      0.000425
      5.68803      4.93362      5.07773         0.000978      0.000338      0.000460
      5.60821      1.05242      0.52038        -0.000723     -0.000514     -0.000189
      8.65926      8.87101      9.32849         0.000804      0.000270      0.000494
      8.96528      4.25996      4.43686        -0.000528      0.000207     -0.000272
     11.27112      6.54768      4.00772         0.000028      0.000379      0.000118
      7.25261      3.37030      5.88233         0.000272      0.000321      0.000331
      6.63571      1.93744      8.64920        -0.000556     -0.000812      0.000545
     10.27880      8.05615      2.24184        -0.000294      0.000567      0.000205
      3.04855      1.01559      7.93206         0.000031     -0.000215      0.000515
      7.62749      8.12938      1.26284         0.000578      0.000894     -0.000576
      7.33734      5.80067      3.57449        -0.000526     -0.000417     -0.000199
      4.04076      2.94659      6.30672        -0.000359      0.000135      0.000281
      6.91307      0.78110      3.84369         0.000040     -0.000049      0.000086
      6.31668      3.75765      0.71657        -0.000086      0.002079     -0.003366
     11.27761      8.49702      5.68692        -0.000075     -0.000455      0.000215
      9.89905      5.69275      9.60302         0.000205     -0.001574      0.000144
      4.00802      1.11947      4.16052         0.000371     -0.000076     -0.000483
      9.06557      4.00372      1.56366         0.000037      0.000158      0.000467
      6.74694      8.45166      5.82514         0.000641     -0.000120      0.000370
      9.76964      6.00866      0.10932        -0.000471      0.000549      0.000181
      5.30696      2.14236      2.58313         0.000067      0.000110     -0.000063
      7.51751      1.30979      6.66074         0.000020      0.000222     -0.000353
      7.07117      7.98152      3.49462         0.000215     -0.002117     -0.002848
      3.43279      4.64862      5.03982         0.000252      0.000095      0.000483
      7.31949      4.58665      4.69451        -0.000072      0.000178     -0.000352
     10.83701      8.27342      3.94882        -0.000385      0.000433     -0.000537
      2.89361      5.18423      1.59852         0.000317     -0.000182      0.000482
      3.89602      0.31531      0.01267         0.000622     -0.000037      0.000836
      3.59728      1.06343      6.07127        -0.000361     -0.000475     -0.000183
      9.20762      7.36173      7.07025         0.000140      0.000080      0.000124
      9.05226      1.97388      2.97045        -0.000316      0.000124     -0.000376
      5.63802      5.05466      7.64253        -0.000271      0.000179     -0.000098
      6.24029      8.74939      9.78246         0.000028     -0.000143     -0.000156
 -----------------------------------------------------------------------------------
    total drift:                               -0.013933     -0.002881     -0.002742
```

Strain 1 reversed is ε₁ = −1%.

```
point 1
DAV:  32    -0.608243513016E+03    0.16955E-05   -0.53797E-06  7590   0.174E-02
   1 F= -.60824351E+03 E0= -.60824351E+03  d E =-.379736E-25  mag=     3.0007
  in kB      16.15607     1.50480     1.42372     0.42726     0.55272     0.73000
  largest force 472.4 meV/Å
point 2
DAV:  11    -0.608271674705E+03   -0.12455E-05   -0.28748E-06  5865   0.128E-02
   1 F= -.60827167E+03 E0= -.60827167E+03  d E =-.212117E-27  mag=     3.0000
  in kB       2.38990    -1.95244    -1.75818     0.24772     0.51275     0.01491
  largest force 40.0 meV/Å
point 3
DAV:  11    -0.608272200288E+03    0.23897E-06   -0.19292E-06  5700   0.101E-02
   1 F= -.60827220E+03 E0= -.60827220E+03  d E =-.104896E-25  mag=     3.0000
  in kB       1.90967    -2.39597    -1.64367     0.01742     0.28274    -0.02378
  largest force 31.4 meV/Å
point 4
DAV:   9    -0.608273261258E+03   -0.65468E-06   -0.13856E-05  9960   0.177E-02
   1 F= -.60827326E+03 E0= -.60827326E+03  d E =-.681980E-23  mag=     3.0000
  in kB       2.34748    -2.04639    -1.53313     0.16848     0.34599     0.06293
  largest force 7.8 meV/Å
point 5
DAV:  14    -0.608272835898E+03   -0.86620E-07   -0.34715E-07  4800   0.543E-03
   1 F= -.60827284E+03 E0= -.60827284E+03  d E =-.104229E-18  mag=     3.0000
  in kB       2.34725    -1.94490    -1.61195     0.32261     0.41348     0.08561
  largest force 16.4 meV/Å
point 6
DAV:  14    -0.608273364630E+03   -0.41036E-07   -0.15591E-07  4800   0.372E-03
   1 F= -.60827336E+03 E0= -.60827336E+03  d E =-.113631E-16  mag=     3.0000
  in kB       2.30055    -2.07604    -1.58439     0.18868     0.35848     0.07667
  largest force 2.9 meV/Å
point 7
DAV:  14    -0.608273377168E+03   -0.37980E-08   -0.69580E-08  4800   0.241E-03
   1 F= -.60827338E+03 E0= -.60827338E+03  d E =-.337144E-15  mag=     3.0000
  in kB       2.27173    -2.11266    -1.60994     0.18651     0.35860     0.09283
  largest force 3.5 meV/Å
point 8
DAV:  14    -0.608273389552E+03   -0.11212E-07   -0.74634E-08  4800   0.248E-03
   1 F= -.60827339E+03 E0= -.60827339E+03  d E =-.162643E-14  mag=     3.0000
  in kB       2.24040    -2.09489    -1.60969     0.18208     0.35491     0.07209
  largest force 1.9 meV/Å
point 9
DAV:  14    -0.608273389597E+03    0.81491E-09   -0.89902E-09  4770   0.850E-04
   1 F= -.60827339E+03 E0= -.60827339E+03  d E =-.394885E-14  mag=     3.0000
  in kB       2.24227    -2.09268    -1.60765     0.18144     0.35475     0.07214
  largest force 1.5 meV/Å
```

The last point's cell, positions and forces are:

```
  volume of cell :      688.32
      direct lattice vectors                 reciprocal lattice vectors
     7.510510900 -0.001698200 -0.000150900     0.133134801 -0.049397719 -0.038023822
     3.441800500  9.276783000 -0.000749400     0.000024342  0.107786840 -0.001456280
     2.870571400  0.132815400  9.878338300     0.000002036  0.000007422  0.101230910

 POSITION                                       TOTAL-FORCE (eV/Angst)
 -----------------------------------------------------------------------------------
      9.47116      4.37895      9.46004        -0.000499     -0.000020     -0.000049
     10.92807      8.80466      8.36584        -0.000234     -0.000245      0.000378
      6.69939      3.45501      3.53860        -0.000523      0.000422     -0.000067
      3.20286      1.35379      1.53406        -0.000135      0.000148     -0.000045
      7.65385      5.65717      5.95544         0.000532     -0.000049      0.000186
      8.53056      4.18727      8.53151         0.000385     -0.000241      0.001215
      8.97984      7.83757      4.54059         0.001038      0.000504      0.000452
     10.57124      3.75659      9.07526        -0.000318      0.000158      0.000494
      4.81039      8.70964      3.36612         0.000156     -0.000645     -0.000560
      9.24555      1.60959      5.58235         0.000560     -0.000368     -0.000480
      4.35791      6.09942      1.26089         0.000221     -0.000150      0.000611
      5.31979      0.50957      6.55307        -0.000430     -0.000196      0.000266
      3.43297      4.07069      0.43972        -0.000480     -0.000223      0.000130
      3.68684      3.96452      2.82879         0.000078      0.000032     -0.000177
      6.84284      6.85040      8.16825        -0.000002     -0.000070      0.000022
     11.00418      5.80923      7.01983         0.000354      0.000275      0.000265
      7.98941      1.13134      1.08331        -0.000000      0.000000      0.000045
      5.55750      4.96014      5.11594         0.000652      0.001174      0.000617
      5.50966      1.12890      0.46928        -0.000457      0.000463     -0.000511
      8.47177      8.85739      9.31797         0.000187     -0.000403      0.000854
      8.80002      4.24099      4.42254        -0.000826      0.000184     -0.000742
      3.58009      6.54958      4.00878        -0.000037      0.000202     -0.000581
      7.10079      3.37034      5.89466        -0.000404      0.000093     -0.000049
      6.44163      1.98024      8.63702        -0.000785      0.000279     -0.000121
     10.06986      8.04549      2.25031         0.000118      0.000166      0.000035
      2.94951      1.01068      7.91495         0.000197      0.000128      0.000070
      7.52885      8.15987      1.21567         0.000051      0.000319     -0.000070
      7.18642      5.80066      3.58225        -0.000389      0.000090      0.000460
      3.96395      2.94130      6.30434         0.000544     -0.000014      0.000031
      6.76750      0.77242      3.84204         0.000566      0.000078      0.000126
      6.19094      3.76581      0.74109        -0.000000     -0.000122     -0.000569
     11.09814      8.49787      5.68247         0.000577     -0.000596     -0.000341
      9.69326      5.68020      9.58335        -0.000803     -0.000913      0.000560
      3.94026      1.11298      4.15169         0.000110     -0.000318     -0.000243
      8.84897      4.02760      1.58525         0.000217      0.000231     -0.000128
      6.60057      8.44762      5.81760        -0.000153     -0.000324     -0.000548
      9.55647      6.00904      0.12931         0.000134     -0.000134     -0.000021
      5.19655      2.14618      2.56046         0.000057      0.000117      0.000067
      7.38108      1.31534      6.68178         0.000120     -0.000035     -0.000477
      6.96591      7.97885      3.45880        -0.000825     -0.000326     -0.000042
      3.35593      4.65578      5.05707        -0.000163      0.000303     -0.000127
      7.16755      4.58804      4.70420        -0.000284     -0.000095      0.000187
     10.64423      8.26908      3.95213         0.000747     -0.000758      0.000281
      2.83307      5.19602      1.61898        -0.000154      0.000090     -0.000371
      6.68398      0.48467      9.86265         0.000155     -0.000414     -0.000394
      3.51995      1.05877      6.06046         0.000260      0.000180      0.000188
      9.02732      7.35620      7.08118        -0.000387      0.000260     -0.000458
      8.86590      1.97633      2.96714        -0.000047      0.000681     -0.000250
      5.53034      4.98873      7.67532         0.000084      0.000052     -0.000177
      6.07795      8.73422      9.77361         0.000234      0.000030      0.000059
 -----------------------------------------------------------------------------------
    total drift:                                0.000506     -0.012585      0.005332
```

Strain 2 is ε₂ = 1%.

```
point 1
DAV:  34    -0.608245589334E+03   -0.14864E-05   -0.11389E-05 10050   0.246E-02
   1 F= -.60824559E+03 E0= -.60824559E+03  d E =-.359938-144  mag=     3.0007
  in kB      -9.50316   -23.27479   -10.10705    -0.60303     0.28502    -0.23258
  largest force 539.9 meV/Å
point 2
DAV:  11    -0.608274527341E+03   -0.18111E-05   -0.23785E-06  6255   0.124E-02
   1 F= -.60827453E+03 E0= -.60827453E+03  d E =-.108920-106  mag=     3.0000
  in kB      -6.13740    -8.63551    -6.45176    -0.09209    -0.06911    -0.14457
  largest force 48.2 meV/Å
point 3
DAV:  12    -0.608273339365E+03   -0.17386E-05   -0.19750E-06  5775   0.106E-02
   1 F= -.60827334E+03 E0= -.60827334E+03  d E =-.606393-108  mag=     3.0000
  in kB      -5.62771    -8.14293    -5.57454    -0.27769    -0.06082     0.00558
  largest force 69.6 meV/Å
point 4
DAV:  10    -0.608276086596E+03   -0.22105E-05   -0.15877E-05  9660   0.152E-02
   1 F= -.60827609E+03 E0= -.60827609E+03  d E =-.246511-103  mag=     3.0000
  in kB      -5.96127    -9.07515    -6.01705    -0.14574    -0.05508    -0.18344
  largest force 26.6 meV/Å
point 5
DAV:  14    -0.608276051422E+03   -0.48625E-07   -0.18217E-07  4800   0.389E-03
   1 F= -.60827605E+03 E0= -.60827605E+03  d E =-.618138-103  mag=     3.0000
  in kB      -6.14725    -9.34238    -6.19445    -0.14679    -0.02618    -0.18418
  largest force 11.2 meV/Å
point 6
DAV:  14    -0.608276170468E+03   -0.16102E-07   -0.11778E-07  4800   0.288E-03
   1 F= -.60827617E+03 E0= -.60827617E+03  d E =-.174756-101  mag=     3.0000
  in kB      -6.11224    -9.34449    -6.21341    -0.12603    -0.02809    -0.11613
  largest force 5.4 meV/Å
point 7
DAV:  14    -0.608276183298E+03   -0.42055E-08   -0.95219E-08  4800   0.263E-03
   1 F= -.60827618E+03 E0= -.60827618E+03  d E =-.139661-100  mag=     3.0000
  in kB      -6.11018    -9.25044    -6.15011    -0.11914    -0.02688    -0.15610
  largest force 2.9 meV/Å
point 8
DAV:  14    -0.608276187297E+03   -0.12864E-07   -0.78577E-08  4800   0.266E-03
   1 F= -.60827619E+03 E0= -.60827619E+03  d E =-.154984-100  mag=     3.0000
  in kB      -6.10340    -9.28722    -6.18526    -0.12198    -0.02579    -0.13475
  largest force 1.6 meV/Å
point 9
DAV:  14    -0.608276187294E+03   -0.31505E-08   -0.82705E-09  4665   0.825E-04
   1 F= -.60827619E+03 E0= -.60827619E+03  d E =-.182746-100  mag=     3.0000
  in kB      -6.10384    -9.28744    -6.18564    -0.12210    -0.02590    -0.13465
  largest force 1.4 meV/Å
```

The last point's cell, positions and forces are:

```
  volume of cell :      702.23
      direct lattice vectors                 reciprocal lattice vectors
     7.586374600 -0.001715200 -0.000150900     0.131803454 -0.048908634 -0.038023822
     3.476566200  9.369550800 -0.000749400     0.000024099  0.106719644 -0.001456281
     2.899567100  0.134143600  9.878338300     0.000002015  0.000007349  0.101230910

 POSITION                                       TOTAL-FORCE (eV/Angst)
 -----------------------------------------------------------------------------------
      9.57213      4.42342      9.44455         0.000312     -0.000510     -0.000191
     11.02115      8.86382      8.39627         0.000139     -0.000223      0.000047
      6.78955      3.48706      3.54383         0.000108      0.000706     -0.000062
      3.23127      1.37137      1.53460        -0.000074      0.000055      0.000069
      7.73200      5.71025      5.95755        -0.000082     -0.000192      0.000523
      8.63158      4.25063      8.51278        -0.000452      0.000145      0.000284
      9.06512      7.93567      4.52134         0.000511     -0.000149     -0.000085
     10.67470      3.81266      9.04823         0.000175     -0.000183     -0.000672
      4.83824      8.79875      3.38149        -0.000046     -0.000030     -0.000352
      9.33780      1.59686      5.58487        -0.000457     -0.000510     -0.000535
      4.39254      6.13653      1.27525         0.000250     -0.000163     -0.000079
      5.35522      0.52749      6.54293         0.000258      0.000143      0.000146
      3.47432      4.11700      0.42931        -0.000070      0.000020      0.000004
      3.72420      4.00976      2.82553         0.000098      0.000339      0.000063
      6.92018      6.94633      8.15850        -0.000370      0.000113      0.000223
     11.12889      5.90296      7.01031        -0.000224      0.000117     -0.000089
      8.07101      1.14175      1.08174        -0.000149      0.000116     -0.000081
      5.63438      4.99782      5.10832         0.000022     -0.000220     -0.000219
      5.55688      1.08525      0.51250        -0.000136     -0.000268      0.000150
      8.56085      8.96819      9.31824        -0.000286      0.000078     -0.000005
      8.89023      4.27806      4.43431         0.000093      0.000470     -0.000307
     11.18179      6.63614      4.02557         0.000621     -0.000299     -0.000338
      7.18400      3.41555      5.90343        -0.000216     -0.000453     -0.000241
      6.54951      1.96279      8.64862         0.000039      0.000252      0.000296
     10.19061      8.12230      2.23784        -0.000197     -0.000218      0.000238
      2.98945      1.02506      7.91575        -0.000374     -0.000144      0.000083
      7.55952      8.24244      1.25314        -0.000181     -0.000560      0.000130
      7.27566      5.83992      3.58698        -0.000528      0.000266      0.000322
      3.97891      2.95692      6.27179        -0.000049      0.000525      0.000074
      6.83508      0.77366      3.82131         0.000012      0.000385      0.000075
      6.26259      3.77953      0.71419         0.000057     -0.000105      0.000414
     11.17142      8.60035      5.68344         0.000510     -0.000039      0.000105
      9.79214      5.72187      9.59637         0.000069     -0.000006     -0.000310
      3.96192      1.11581      4.14646         0.000406     -0.000140     -0.000216
      8.96721      4.04686      1.57614         0.000023      0.000350     -0.000074
      6.67718      8.54253      5.82860         0.000118     -0.000360     -0.000161
      9.67308      6.06099      0.12379        -0.000014     -0.000145     -0.000039
      5.24379      2.17231      2.58408         0.000070      0.000096     -0.000016
      7.43673      1.33508      6.66696         0.000271     -0.000548      0.000026
      7.00517      8.03313      3.48808         0.000300      0.001322      0.000340
      3.39941      4.71656      5.05518         0.000247     -0.000394      0.000167
      7.25502      4.62637      4.70966         0.000089     -0.000208      0.000102
     10.73928      8.36038      3.94537        -0.000595      0.000380      0.000232
      2.86845      5.23241      1.61398        -0.000050      0.000168      0.000085
      3.85053      0.33747      0.00610        -0.000435     -0.000675     -0.000129
      3.54771      1.06842      6.05575        -0.000093      0.000371      0.000238
      9.11658      7.45277      7.06335        -0.000110      0.000300     -0.000024
      8.95278      1.99154      2.96186         0.000169      0.000017     -0.000012
      5.59046      5.10684      7.66659         0.000136     -0.000103     -0.000074
      6.15462      8.84223      9.77266         0.000086      0.000113     -0.000123
 -----------------------------------------------------------------------------------
    total drift:                               -0.000934     -0.002356      0.026306
```

Strain 2 reversed is ε₂ = −1%.

```
point 1
DAV:  36    -0.608242921302E+03   -0.11077E-05   -0.52833E-06  6915   0.141E-02
   1 F= -.60824292E+03 E0= -.60824292E+03  d E =-.578187E-15  mag=     3.0005
  in kB       1.46073    16.44931     2.52906     0.77562    -0.33834     0.35318
  largest force 584.3 meV/Å
point 2
DAV:  11    -0.608272831075E+03   -0.20310E-05   -0.36374E-06  6270   0.139E-02
   1 F= -.60827283E+03 E0= -.60827283E+03  d E =-.472887E-22  mag=     3.0000
  in kB      -2.17613     1.01282    -1.48492     0.52209     0.06490     0.30733
  largest force 60.3 meV/Å
point 3
DAV:  13    -0.608272175903E+03   -0.29941E-06   -0.20477E-06  5955   0.118E-02
   1 F= -.60827218E+03 E0= -.60827218E+03  d E =-.452443E-19  mag=     3.0000
  in kB      -2.53590     0.44808    -1.82885     0.22728     0.21334     0.01197
  largest force 60.0 meV/Å
point 4
DAV:  11    -0.608274868459E+03   -0.13027E-05   -0.16732E-06  5655   0.107E-02
   1 F= -.60827487E+03 E0= -.60827487E+03  d E =-.569530E-17  mag=     3.0000
  in kB      -1.97799     1.13474    -1.38594     0.41084     0.09496     0.29298
  largest force 11.5 meV/Å
point 5
DAV:  14    -0.608275361116E+03   -0.36925E-07   -0.27680E-07  4800   0.449E-03
   1 F= -.60827536E+03 E0= -.60827536E+03  d E =-.265309E-16  mag=     3.0000
  in kB      -2.07730     1.13649    -1.50110     0.37192     0.06710     0.26408
  largest force 17.8 meV/Å
point 6
DAV:  14    -0.608275425442E+03   -0.51376E-07   -0.17437E-07  4800   0.370E-03
   1 F= -.60827543E+03 E0= -.60827543E+03  d E =-.123757E-15  mag=     3.0000
  in kB      -2.12175     1.28675    -1.52346     0.39033     0.09697     0.28856
  largest force 8.1 meV/Å
point 7
DAV:  14    -0.608275535544E+03   -0.18357E-07   -0.12968E-07  4800   0.333E-03
   1 F= -.60827554E+03 E0= -.60827554E+03  d E =-.243599E-15  mag=     3.0000
  in kB      -2.11994     1.22858    -1.49904     0.37999     0.08778     0.28146
  largest force 5.2 meV/Å
point 8
DAV:  14    -0.608275542460E+03   -0.11423E-08   -0.10311E-07  4785   0.300E-03
   1 F= -.60827554E+03 E0= -.60827554E+03  d E =-.368245E-15  mag=     3.0000
  in kB      -2.14159     1.19099    -1.48259     0.38561     0.07826     0.26504
  largest force 3.1 meV/Å
point 9
DAV:  14    -0.608275553364E+03   -0.20751E-07   -0.80642E-08  4800   0.254E-03
   1 F= -.60827555E+03 E0= -.60827555E+03  d E =-.366581E-15  mag=     3.0000
  in kB      -2.12739     1.21075    -1.49765     0.37814     0.07644     0.27580
  largest force 2.0 meV/Å
point 10
DAV:  14    -0.608275553441E+03    0.38926E-08   -0.80469E-09  4710   0.852E-04
   1 F= -.60827555E+03 E0= -.60827555E+03  d E =-.390728E-15  mag=     3.0000
  in kB      -2.12994     1.20804    -1.50032     0.37800     0.07639     0.27584
  largest force 1.1 meV/Å
```

The last point's cell, positions and forces are:

```
  volume of cell :      688.32
      direct lattice vectors                 reciprocal lattice vectors
     7.586374600 -0.001681200 -0.000150900     0.131803454 -0.049896687 -0.038023823
     3.476566200  9.184015200 -0.000749400     0.000024099  0.108875596 -0.001456280
     2.899567100  0.131487200  9.878338300     0.000002015  0.000007497  0.101230910

 POSITION                                       TOTAL-FORCE (eV/Angst)
 -----------------------------------------------------------------------------------
      9.56268      4.35097      9.46180         0.000273      0.000631      0.000170
     11.03540      8.68884      8.37036        -0.000053      0.000371     -0.000143
      6.79104      3.41964      3.50798        -0.000059      0.000089      0.000169
      3.23935      1.32011      1.54502         0.000179     -0.000646     -0.000020
      7.67824      5.61826      5.95035         0.000070     -0.000259      0.000473
      8.62314      4.17467      8.52788         0.000097      0.000264      0.001007
      9.07707      7.75786      4.54349         0.000285      0.000032     -0.000047
     10.65614      3.71756      9.08091        -0.000653      0.000268     -0.000080
      4.84077      8.60771      3.36959        -0.000010      0.000097     -0.001064
      9.36958      1.61075      5.61531        -0.000271     -0.000044     -0.000228
      4.38198      6.05309      1.24573        -0.000122     -0.000065     -0.000229
      5.37619      0.50132      6.55663        -0.000032     -0.000100      0.000133
      3.45754      4.02041      0.42889        -0.000408     -0.000045     -0.000173
      3.70586      3.91125      2.81866         0.000197     -0.000156     -0.000133
      6.92225      6.78762      8.17410        -0.000134      0.000557     -0.000225
     11.11803      5.74324      7.01106        -0.000259     -0.000376     -0.000008
      8.06340      1.14621      1.09800        -0.000172      0.000200     -0.000445
      5.60418      4.88928      5.08399         0.000087     -0.000351      0.000704
      5.56273      1.09627      0.47832        -0.000370     -0.000053     -0.000084
      8.57231      8.75952      9.32820        -0.000055      0.000060     -0.000149
      8.87129      4.23175      4.42358         0.000197      0.000327     -0.000118
     11.17868      6.45679      3.99316        -0.000011     -0.000072     -0.000740
      7.16945      3.32293      5.86835         0.000337     -0.000212      0.000221
      6.52977      1.95354      8.63661        -0.000128     -0.000043      0.000531
     10.16080      7.97818      2.25416        -0.000787      0.000731     -0.000379
      3.00917      0.99879      7.93085        -0.000206     -0.000457     -0.000065
      7.60037      8.04604      1.22549        -0.000067     -0.000155     -0.000629
      7.23863      5.76742      3.57275        -0.000718     -0.000005      0.000289
      4.02781      2.92947      6.34416         0.000167     -0.000267      0.000702
      6.84901      0.77850      3.86382         0.000224      0.000216      0.000746
      6.24047      3.74191      0.73915         0.000256     -0.000388      0.000495
     11.20722      8.39263      5.68539         0.000244     -0.000630      0.000064
      9.79955      5.64981      9.59005        -0.000596     -0.000703     -0.000072
      3.99100      1.12077      4.16673         0.000261      0.000508     -0.000444
      8.94309      3.98460      1.57275         0.000133      0.000178      0.000072
      6.67152      8.35796      5.81050        -0.000075      0.000353     -0.000406
      9.65377      5.95581      0.11450         0.000247      0.000086      0.000150
      5.25965      2.12301      2.55700        -0.000044     -0.000098     -0.000106
      7.46576      1.28522      6.67371        -0.000042     -0.000225      0.000081
      7.03766      7.93854      3.46274         0.000920      0.000291      0.000430
      3.38209      4.58246      5.04927         0.000088      0.000061     -0.000323
      7.22663      4.55028      4.68766         0.000061     -0.000091     -0.000067
     10.74450      8.18016      3.95534        -0.000291     -0.000239     -0.000014
      2.85573      5.14605      1.60490         0.000257      0.000362     -0.000189
      6.76065      0.46042      9.86944        -0.000052     -0.000123     -0.000365
      3.57193      1.05380      6.07631         0.000910     -0.000054     -0.000009
      9.11788      7.26408      7.08638         0.000053     -0.000079      0.000147
      8.96494      1.96005      2.97651         0.000035      0.000003     -0.000034
      5.58029      4.93932      7.65233        -0.000012      0.000150      0.000193
      6.16522      8.64332      9.78394         0.000046      0.000103      0.000210
 -----------------------------------------------------------------------------------
    total drift:                               -0.000591     -0.004392     -0.008999
```

Strain 3 is ε₃ = 1%.

```
point 1
DAV:  35    -0.608245749056E+03   -0.39757E-06   -0.22512E-05 13185   0.231E-02
   1 F= -.60824575E+03 E0= -.60824575E+03  d E =-.600529-124  mag=     2.9982
  in kB      -9.10556   -10.08859   -23.06020     0.14443    -0.19586     0.86743
  largest force 464.7 meV/Å
point 2
DAV:  11    -0.608275270640E+03   -0.31851E-06   -0.40368E-06  6690   0.133E-02
   1 F= -.60827527E+03 E0= -.60827527E+03  d E =-.286079-117  mag=     3.0000
  in kB      -6.15844    -6.47771    -9.32956     0.00934    -0.13636     0.04446
  largest force 26.4 meV/Å
point 3
DAV:   9    -0.608275476464E+03   -0.22265E-06   -0.12683E-05  9870   0.170E-02
   1 F= -.60827548E+03 E0= -.60827548E+03  d E =-.118788-116  mag=     3.0000
  in kB      -6.18411    -6.26229    -9.39103     0.10375    -0.15226     0.27499
  largest force 20.8 meV/Å
point 4
DAV:   7    -0.608275756088E+03    0.93966E-06   -0.75750E-06  8490   0.135E-02
   1 F= -.60827576E+03 E0= -.60827576E+03  d E =-.206328-115  mag=     3.0000
  in kB      -6.31367    -6.46393    -9.78637     0.05699    -0.14938     0.21487
  largest force 12.4 meV/Å
point 5
DAV:  14    -0.608253518871E+03   -0.18239E-05   -0.23424E-06  6585   0.109E-02
   1 F= -.60825352E+03 E0= -.60825352E+03  d E =-.542605-109  mag=     3.0000
  in kB      -7.52672    -8.28387   -12.56159    -0.50123    -0.15142    -0.23124
  largest force 487.2 meV/Å
point 6
DAV:  14    -0.608275563885E+03   -0.95146E-06   -0.13791E-06  5760   0.895E-03
   1 F= -.60827556E+03 E0= -.60827556E+03  d E =-.203797-113  mag=     3.0000
  in kB      -6.22623    -6.41811    -9.75999     0.03603    -0.12481     0.10534
  largest force 21.5 meV/Å
point 7
DAV:  14    -0.608275766589E+03   -0.41495E-07   -0.22100E-07  4800   0.462E-03
   1 F= -.60827577E+03 E0= -.60827577E+03  d E =-.257302-114  mag=     3.0000
  in kB      -6.29682    -6.46920    -9.77860     0.04975    -0.14675     0.20181
  largest force 3.7 meV/Å
point 8
DAV:  14    -0.608275776410E+03   -0.17739E-07   -0.16638E-07  4800   0.379E-03
   1 F= -.60827578E+03 E0= -.60827578E+03  d E =-.655023-114  mag=     3.0000
  in kB      -6.34473    -6.46530    -9.75428     0.06022    -0.15109     0.18022
  largest force 4.0 meV/Å
point 9
DAV:  14    -0.608275785129E+03   -0.17222E-07   -0.96008E-08  4800   0.283E-03
   1 F= -.60827579E+03 E0= -.60827579E+03  d E =-.421819-114  mag=     3.0000
  in kB      -6.31650    -6.46545    -9.78195     0.05534    -0.15161     0.19926
  largest force 2.0 meV/Å
point 10
DAV:  14    -0.608275785168E+03    0.30341E-08   -0.93086E-09  4800   0.932E-04
   1 F= -.60827579E+03 E0= -.60827579E+03  d E =-.446838-114  mag=     3.0000
  in kB      -6.31319    -6.46184    -9.77838     0.05523    -0.15161     0.19945
  largest force 1.9 meV/Å
```

The last point's cell, positions and forces are:

```
  volume of cell :      702.23
      direct lattice vectors                 reciprocal lattice vectors
     7.586374600 -0.001698200 -0.000152400     0.131803454 -0.049397720 -0.037647349
     3.476566200  9.276783000 -0.000756900     0.000024099  0.107786840 -0.001441862
     2.899567100  0.132815400  9.977121700     0.000002015  0.000007423  0.100228623

 POSITION                                       TOTAL-FORCE (eV/Angst)
 -----------------------------------------------------------------------------------
      9.56433      4.39001      9.54875        -0.000430     -0.000135     -0.000089
     11.02251      8.77820      8.47682        -0.000226      0.000276      0.000391
      6.78168      3.45590      3.58645        -0.000201     -0.000003      0.000058
      3.24239      1.32699      1.55954         0.000176     -0.000139     -0.000275
      7.72275      5.64256      6.03146         0.000546     -0.000226     -0.000129
      8.61792      4.19558      8.62742         0.001260      0.000516      0.000667
      9.07339      7.85324      4.55913         0.000227     -0.000411     -0.000441
     10.66426      3.76868      9.16080        -0.000428      0.000519      0.001387
      4.84759      8.71043      3.41751         0.000161      0.000241     -0.000322
      9.34200      1.57558      5.63402         0.000298      0.000342      0.000586
      4.39258      6.09061      1.25945         0.000402     -0.000022     -0.000314
      5.36323      0.53607      6.61121        -0.000439     -0.000282     -0.000322
      3.45835      4.06085      0.44330        -0.000146      0.000223     -0.000034
      3.71368      3.96871      2.83999         0.000107      0.000077     -0.000258
      6.90388      6.88758      8.22571        -0.000335      0.000324     -0.000169
     11.11920      5.83620      7.06538        -0.000172      0.000052      0.000319
      8.07748      1.14622      1.10584        -0.000212      0.000110      0.000079
      5.62506      4.94167      5.17736         0.000312      0.000255      0.000059
      5.56268      1.08330      0.50861        -0.000228      0.000094     -0.000247
      8.56899      8.86392      9.41831        -0.000004     -0.000259      0.000299
      8.88114      4.23736      4.48574        -0.000254     -0.000274      0.000237
     11.18803      6.55195      4.04632         0.000149     -0.000161     -0.000304
      7.17607      3.35267      5.94719         0.000176     -0.000272     -0.000150
      6.54260      1.94875      8.74642        -0.000359      0.000068     -0.000002
     10.19501      8.04889      2.27107        -0.000026      0.000258      0.000631
      2.98002      0.97462      7.97131         0.000381      0.000010     -0.000630
      7.58391      8.13568      1.24663         0.000275      0.000656     -0.000234
      7.26041      5.80279      3.66114         0.000674     -0.000082      0.000551
      3.95953      2.94671      6.37711         0.000168     -0.000708     -0.000086
      6.84352      0.77875      3.85690        -0.000255     -0.000281     -0.000221
      6.26157      3.77803      0.73484        -0.000130     -0.000535     -0.001830
     11.17670      8.50724      5.72222        -0.000208     -0.000109     -0.000342
      9.78768      5.69188      9.66574        -0.001323     -0.000876      0.000883
      3.97709      1.14466      4.20855        -0.000112     -0.000061      0.000483
      8.95042      4.02599      1.60063         0.000197      0.000211      0.000257
      6.70202      8.44223      5.85056        -0.000405      0.000565     -0.000089
      9.67001      6.00789      0.12111         0.000149      0.000257      0.000506
      5.25214      2.14780      2.59934         0.000082      0.000124     -0.000098
      7.46385      1.30887      6.76430         0.000035      0.000384     -0.000212
      7.02660      7.98098      3.49511         0.000357     -0.000291     -0.000126
      3.39830      4.65515      5.08986        -0.000429     -0.000442      0.000146
      7.24451      4.57658      4.76868        -0.000072      0.000280     -0.000107
     10.74565      8.27510      3.98194        -0.000084      0.000069      0.000257
      2.86421      5.19144      1.61646         0.000218     -0.000298     -0.000422
      3.85876      0.32588      0.00543         0.000360      0.000239     -0.000672
      3.55150      1.05908      6.11565        -0.000414     -0.000434      0.000814
      9.10325      7.37748      7.11909         0.000061     -0.000209      0.000122
      8.96266      1.97734      2.99511        -0.000017      0.000111     -0.000460
      5.57213      5.04318      7.73288         0.000206     -0.000057      0.000049
      6.16958      8.75099      9.88658        -0.000069      0.000306     -0.000197
 -----------------------------------------------------------------------------------
    total drift:                               -0.003320     -0.006801     -0.009848
```

Strain 3 reversed is ε₃ = −1%.

```
point 1
DAV:  33    -0.608242452625E+03    0.30671E-06   -0.82890E-07  5700   0.110E-02
   1 F= -.60824245E+03 E0= -.60824245E+03  d E =-.780089E-19  mag=     2.9995
  in kB       1.36909     2.45696    16.93436    -0.07946     0.20534    -0.87574
  largest force 497.1 meV/Å
point 2
DAV:  12    -0.608272715636E+03   -0.49261E-06   -0.43781E-06  6960   0.139E-02
   1 F= -.60827272E+03 E0= -.60827272E+03  d E =-.203124E-13  mag=     3.0000
  in kB      -1.94333    -1.61190     1.86179     0.03661     0.08820     0.01625
  largest force 42.9 meV/Å
point 3
DAV:  10    -0.608273739747E+03   -0.11642E-05   -0.11041E-05  8940   0.148E-02
   1 F= -.60827374E+03 E0= -.60827374E+03  d E =-.151279E-12  mag=     3.0000
  in kB      -1.79759    -1.74260     1.92083     0.06366     0.10828    -0.18884
  largest force 14.7 meV/Å
point 4
DAV:   7    -0.608274035407E+03    0.23913E-05   -0.18153E-05 11895   0.246E-02
   1 F= -.60827404E+03 E0= -.60827404E+03  d E =-.843614E-11  mag=     3.0000
  in kB      -2.03082    -1.87128     1.90881     0.10717     0.14706    -0.16952
  largest force 11.0 meV/Å
point 5
DAV:  15    -0.608203498629E+03   -0.21962E-05   -0.23836E-06  5670   0.136E-02
   1 F= -.60820350E+03 E0= -.60820350E+03  d E =-.980533E-12  mag=     3.0000
  in kB      -3.23243    -3.29167     0.94522     1.05068     0.75084     0.37920
  largest force 132.0 meV/Å
point 6
DAV:  15    -0.608272711031E+03   -0.26496E-06   -0.20400E-06  5985   0.124E-02
   1 F= -.60827271E+03 E0= -.60827271E+03  d E =-.280708-149  mag=     3.0000
  in kB      -1.82595    -1.46756     2.26420     0.18758     0.26233    -0.05941
  largest force 21.8 meV/Å
point 7
DAV:  14    -0.608273925313E+03   -0.57524E-07   -0.24274E-07  4800   0.428E-03
   1 F= -.60827393E+03 E0= -.60827393E+03  d E =-.469490-149  mag=     3.0000
  in kB      -1.86917    -1.70920     2.04492     0.12737     0.18995    -0.12001
  largest force 5.8 meV/Å
point 8
DAV:  14    -0.608273997888E+03   -0.20365E-07   -0.11309E-07  4800   0.309E-03
   1 F= -.60827400E+03 E0= -.60827400E+03  d E =-.734710-149  mag=     3.0000
  in kB      -1.88436    -1.76064     1.92673     0.11952     0.16806    -0.09025
  largest force 5.8 meV/Å
point 9
DAV:  14    -0.608274071860E+03   -0.26972E-07   -0.10733E-07  4800   0.310E-03
   1 F= -.60827407E+03 E0= -.60827407E+03  d E =-.153726-149  mag=     3.0000
  in kB      -1.90699    -1.74904     1.90606     0.08615     0.17768    -0.10423
  largest force 3.7 meV/Å
point 10
DAV:  14    -0.608274071929E+03   -0.13606E-08   -0.80670E-09  4800   0.908E-04
   1 F= -.60827407E+03 E0= -.60827407E+03  d E =-.160034-149  mag=     3.0000
  in kB      -1.90397    -1.74587     1.90972     0.08628     0.17796    -0.10427
  largest force 3.2 meV/Å
```

The last point's cell, positions and forces are:

```
  volume of cell :      688.32
      direct lattice vectors                 reciprocal lattice vectors
     7.586374600 -0.001698200 -0.000149400     0.131803454 -0.049397720 -0.038407901
     3.476566200  9.276783000 -0.000741900     0.000024099  0.107786840 -0.001470990
     2.899567100  0.132815400  9.779554900     0.000002015  0.000007422  0.102253444

 POSITION                                       TOTAL-FORCE (eV/Angst)
 -----------------------------------------------------------------------------------
      9.57011      4.38580      9.35904        -0.001042      0.000371      0.000323
     11.03608      8.77283      8.29318        -0.000815     -0.000468      0.002025
      6.79595      3.44478      3.47370         0.001001      0.001476     -0.000503
      3.22786      1.36871      1.51843         0.000604      0.000117     -0.002019
      7.69403      5.69464      5.86562        -0.001305     -0.001337      0.000410
      8.63458      4.22932      8.41760         0.001842      0.000362      0.002633
      9.06586      7.84236      4.50315        -0.000085     -0.000250     -0.000212
     10.66558      3.76226      8.96811        -0.000935      0.001110     -0.000330
      4.83029      8.69653      3.33613        -0.000065     -0.000067     -0.000005
      9.36520      1.63308      5.57104         0.000870      0.001247      0.000400
      4.37960      6.10445      1.26093         0.000402     -0.001673     -0.000301
      5.36790      0.49325      6.48954        -0.000659     -0.000393      0.000325
      3.47772      4.08016      0.41256        -0.002009     -0.000286      0.000986
      3.72043      3.95331      2.80155        -0.000399     -0.000758      0.000136
      6.93872      6.83672      8.10669         0.000518      0.000594      0.000191
     11.12415      5.80702      6.94980         0.000909     -0.000288      0.000410
      8.05785      1.13661      1.07460         0.000553      0.000344      0.000748
      5.61737      4.95357      5.01403         0.000331     -0.001589     -0.000211
      5.55774      1.09781      0.48372        -0.000190     -0.000468      0.000127
      8.56465      8.86212      9.23078         0.000046      0.000860     -0.000399
      8.88193      4.26704      4.37065        -0.000678      0.001457      0.000896
     11.16972      6.54191      3.97093        -0.000856     -0.000448      0.000028
      7.17869      3.39545      5.83258         0.000284     -0.000248     -0.002819
      6.53906      1.96634      8.53863         0.000736     -0.000945     -0.000080
     10.15654      8.05476      2.21897         0.000341      0.000075      0.000631
      3.02844      1.05799      7.88011        -0.000888     -0.000259     -0.000598
      7.57427      8.15426      1.23687        -0.001140      0.001995     -0.000799
      7.25833      5.79663      3.48790        -0.000461      0.000203      0.001985
      4.05244      2.94123      6.23109        -0.000113     -0.000605      0.001355
      6.83955      0.77528      3.83060        -0.000203     -0.000057     -0.000516
      6.24425      3.74730      0.72199         0.001272      0.001522     -0.002263
     11.19873      8.48528      5.64644        -0.000189     -0.000586     -0.000381
      9.80396      5.68158      9.51878        -0.000878     -0.002329     -0.000859
      3.96952      1.08534      4.10603         0.000121      0.001022      0.000984
      8.96432      4.00080      1.54496        -0.000329      0.001439      0.000999
      6.64432      8.45954      5.80181        -0.000347      0.001615     -0.001031
      9.65480      6.00898      0.11741         0.000905     -0.000002      0.000502
      5.24566      2.14312      2.54627         0.000310     -0.000615     -0.000799
      7.43275      1.31668      6.56797        -0.000539     -0.000628     -0.000175
      7.00735      7.97810      3.46357         0.000515     -0.000329     -0.000754
      3.38758      4.64243      5.00401        -0.000388     -0.000074      0.000943
      7.24007      4.60099      4.62722        -0.000305     -0.000205     -0.000287
     10.73537      8.26651      3.91822        -0.000729     -0.000734      0.000039
      2.86033      5.18782      1.60028         0.000826      0.000050     -0.001733
      6.75306      0.47300      9.77284         0.000146      0.000640      0.000008
      3.56842      1.06474      6.01930         0.000796      0.000280      0.000296
      9.13144      7.33811      7.03182         0.000838     -0.000558      0.000330
      8.95593      1.97135      2.94307         0.000302      0.000606     -0.001039
      5.59401      4.99948      7.58283         0.000501     -0.000340      0.000108
      6.14989      8.73372      9.66622         0.000578     -0.000847      0.000296
 -----------------------------------------------------------------------------------
    total drift:                               -0.015766     -0.011568     -0.007291
```

Strain 4 is ε₄ = 1.5%.

```
point 1
DAV:  35    -0.608257042733E+03    0.10121E-05   -0.47444E-06  6405   0.161E-02
   1 F= -.60825704E+03 E0= -.60825704E+03  d E =-.207726E-12  mag=     3.0005
  in kB      -5.03341    -3.50740    -4.12491    -0.40685    -9.49810     0.21506
  largest force 347.9 meV/Å
point 2
DAV:  10    -0.608278883942E+03    0.53340E-07   -0.57634E-06  6705   0.179E-02
   1 F= -.60827888E+03 E0= -.60827888E+03  d E =-.121375E-12  mag=     3.0000
  in kB      -4.75387    -3.85568    -3.98456     0.35849    -2.77086    -0.09810
  largest force 36.4 meV/Å
point 3
DAV:   9    -0.608279275521E+03    0.30465E-06   -0.15510E-05 10650   0.191E-02
   1 F= -.60827928E+03 E0= -.60827928E+03  d E =-.860120E-12  mag=     3.0000
  in kB      -4.65501    -4.16280    -3.96449     0.30422    -2.44006    -0.10548
  largest force 16.1 meV/Å
point 4
DAV:   7    -0.608279450995E+03   -0.35431E-06   -0.78453E-06  8700   0.161E-02
   1 F= -.60827945E+03 E0= -.60827945E+03  d E =-.402495-148  mag=     3.0000
  in kB      -4.71782    -4.27786    -4.20233     0.29675    -2.54402    -0.12750
  largest force 9.1 meV/Å
point 5
DAV:  15    -0.608231871064E+03   -0.74797E-08   -0.22333E-06  5640   0.126E-02
   1 F= -.60823187E+03 E0= -.60823187E+03  d E =-.917410-122  mag=     3.0000
  in kB      -5.64218    -5.71201    -7.08412     0.52620    -3.37861    -0.41911
  largest force 363.1 meV/Å
point 6
DAV:  14    -0.608279015856E+03   -0.95124E-06   -0.67982E-06  7605   0.169E-02
   1 F= -.60827902E+03 E0= -.60827902E+03  d E =-.270672-131  mag=     3.0000
  in kB      -4.62945    -4.22644    -4.18814     0.27620    -2.75194    -0.13667
  largest force 19.5 meV/Å
point 7
DAV:  14    -0.608279430628E+03   -0.36925E-07   -0.27497E-07  4800   0.479E-03
   1 F= -.60827943E+03 E0= -.60827943E+03  d E =-.821669-132  mag=     3.0000
  in kB      -4.69354    -4.23695    -4.15045     0.31274    -2.65603    -0.13540
  largest force 5.9 meV/Å
point 8
DAV:  14    -0.608279456639E+03   -0.25939E-07   -0.93738E-08  4800   0.292E-03
   1 F= -.60827946E+03 E0= -.60827946E+03  d E =-.138357-132  mag=     3.0000
  in kB      -4.74480    -4.31846    -4.17391     0.34217    -2.68225    -0.10806
  largest force 6.9 meV/Å
point 9
DAV:  14    -0.608279500247E+03   -0.25080E-07   -0.95760E-08  4800   0.282E-03
   1 F= -.60827950E+03 E0= -.60827950E+03  d E =-.103920-132  mag=     3.0000
  in kB      -4.69520    -4.33958    -4.15695     0.33220    -2.62602    -0.10226
  largest force 3.7 meV/Å
point 10
DAV:  14    -0.608279500301E+03   -0.68394E-09   -0.11071E-08  4800   0.989E-04
   1 F= -.60827950E+03 E0= -.60827950E+03  d E =-.106218-132  mag=     3.0000
  in kB      -4.69434    -4.33954    -4.15692     0.33236    -2.62620    -0.10250
  largest force 3.6 meV/Å
```

The last point's cell, positions and forces are:

```
  volume of cell :      695.23
      direct lattice vectors                 reciprocal lattice vectors
     7.586374600 -0.001699300 -0.000163600     0.131803454 -0.049115304 -0.037655458
     3.476566200  9.276777400  0.068826500     0.000024099  0.107803826 -0.002264808
     2.899567100  0.206902900  9.879334400     0.000002015 -0.000751852  0.101236549

 POSITION                                       TOTAL-FORCE (eV/Angst)
 -----------------------------------------------------------------------------------
      9.56236      4.44472      9.49144         0.000414     -0.000640      0.000421
     11.02997      8.84202      8.46029        -0.000489      0.001003     -0.000002
      6.77977      3.49320      3.56520         0.000042      0.000432      0.001567
      3.23932      1.34416      1.54615         0.000642     -0.002046     -0.000022
      7.72316      5.69886      5.99279        -0.000245      0.000177     -0.002081
      8.61763      4.27857      8.56268         0.001905      0.000097     -0.000369
      9.07278      7.88225      4.60269        -0.000376      0.000294     -0.000238
     10.65305      3.81361      9.09982        -0.001228     -0.000221      0.001992
      4.83843      8.73537      3.43540         0.000325     -0.000050      0.000108
      9.35683      1.64183      5.59616         0.000163     -0.000530     -0.000027
      4.37480      6.12150      1.30205         0.000362      0.000835      0.000706
      5.36922      0.55700      6.55227         0.000353      0.000727      0.000055
      3.45857      4.09250      0.46860        -0.000053      0.000579      0.000956
      3.69812      3.98060      2.85845         0.000451     -0.000132     -0.000012
      6.92376      6.91874      8.21348        -0.000163      0.000019      0.000187
     11.11959      5.86066      7.05028        -0.000518     -0.000722     -0.000016
      8.07808      1.15728      1.08244         0.000144     -0.000417      0.000450
      5.62705      4.99636      5.13975         0.000099     -0.000411      0.000526
      5.56343      1.08306      0.50660        -0.000458     -0.000181     -0.000266
      8.57179      8.93292      9.39390        -0.000048     -0.000482      0.000379
      8.88040      4.27794      4.45780        -0.000535      0.000876     -0.000517
     11.18172      6.58183      4.06539        -0.001233     -0.000021      0.000088
      7.17477      3.40938      5.92449         0.001254      0.000280      0.001263
      6.54754      2.02852      8.65076        -0.000505      0.001232     -0.000140
     10.16856      8.07957      2.31223        -0.000035      0.001054      0.001303
      2.99703      1.06847      7.92099        -0.000007     -0.000309     -0.000281
      7.57489      8.13615      1.31348         0.000484     -0.001274     -0.000504
      7.26730      5.84221      3.61943        -0.000188      0.000210     -0.000697
      4.01270      2.98078      6.31768        -0.000404     -0.000848      0.000322
      6.84089      0.80997      3.83287         0.000284      0.000046     -0.000300
      6.24467      3.74765      0.76648        -0.000443     -0.000065     -0.000855
     11.19336      8.53506      5.74629         0.000234     -0.000578      0.000326
      9.80107      5.74137      9.63351         0.000356     -0.001274     -0.000487
      3.98161      1.15025      4.15707         0.000121      0.000118     -0.000121
      8.93774      4.04804      1.59469        -0.000403      0.000067      0.000981
      6.67417      8.49229      5.88440         0.000638      0.000370     -0.000696
      9.65712      6.03087      0.15775        -0.000172      0.000533      0.000151
      5.25034      2.18795      2.57517        -0.000040      0.000178     -0.000588
      7.45967      1.34667      6.68302        -0.000898      0.000586      0.000123
      7.02347      8.02733      3.55054        -0.000962     -0.000286     -0.003411
      3.38774      4.68587      5.08769         0.000106     -0.000214     -0.000037
      7.24575      4.62429      4.73527        -0.000035     -0.000104     -0.000242
     10.74131      8.30400      4.01376        -0.000686      0.000471     -0.000748
      2.84744      5.21563      1.64505         0.001560     -0.000072     -0.000057
      3.85935      0.32737      0.00512         0.000044     -0.000193      0.000564
      3.56348      1.10260      6.06566         0.000694      0.000538     -0.000216
      9.11721      7.39930      7.13802        -0.000357      0.000198     -0.000109
      8.95767      1.99979      2.96804         0.000151      0.000224     -0.000640
      5.59185      5.07833      7.69090        -0.000380     -0.000166      0.000979
      6.17429      8.82018      9.85269         0.000039      0.000095      0.000235
 -----------------------------------------------------------------------------------
    total drift:                                0.002211      0.019266      0.006814
```

Strain 4 reversed is ε₄ = −1.5%.

```
point 1
DAV:  38    -0.608256665112E+03    0.21294E-05   -0.13713E-05 11310   0.350E-02
   1 F= -.60825667E+03 E0= -.60825667E+03  d E =-.449268-137  mag=     3.0004
  in kB      -3.42273    -4.50657    -3.69068     0.50833     9.44041    -0.15942
  largest force 321.9 meV/Å
point 2
DAV:  10    -0.608278215471E+03   -0.79163E-06   -0.55248E-06  6780   0.167E-02
   1 F= -.60827822E+03 E0= -.60827822E+03  d E =-.407269-136  mag=     3.0000
  in kB      -3.49597    -3.79001    -3.61761    -0.22516     2.59816     0.06605
  largest force 27.2 meV/Å
point 3
DAV:  10    -0.608278044808E+03   -0.12742E-06   -0.55098E-06  6465   0.144E-02
   1 F= -.60827804E+03 E0= -.60827804E+03  d E =-.914974-134  mag=     3.0000
  in kB      -3.31397    -3.89588    -3.69383    -0.22335     2.43780     0.19777
  largest force 35.8 meV/Å
point 4
DAV:   9    -0.608278673448E+03    0.52175E-06   -0.21720E-05 10770   0.231E-02
   1 F= -.60827867E+03 E0= -.60827867E+03  d E =-.155345-130  mag=     3.0000
  in kB      -3.54491    -4.00426    -3.71392    -0.17087     2.59476     0.13331
  largest force 8.8 meV/Å
point 5
DAV:  14    -0.608278611437E+03   -0.35208E-07   -0.19192E-07  4800   0.397E-03
   1 F= -.60827861E+03 E0= -.60827861E+03  d E =-.193452-130  mag=     3.0000
  in kB      -3.56448    -3.95368    -3.62667    -0.15454     2.74399     0.18288
  largest force 9.2 meV/Å
point 6
DAV:  14    -0.608278721142E+03   -0.41386E-07   -0.80632E-08  4800   0.252E-03
   1 F= -.60827872E+03 E0= -.60827872E+03  d E =-.796610-131  mag=     3.0000
  in kB      -3.57570    -4.00007    -3.66138    -0.17666     2.71902     0.16055
  largest force 3.3 meV/Å
point 7
DAV:  14    -0.608278731820E+03   -0.16706E-07   -0.81095E-08  4800   0.245E-03
   1 F= -.60827873E+03 E0= -.60827873E+03  d E =-.265449-130  mag=     3.0000
  in kB      -3.54142    -3.99332    -3.70797    -0.16716     2.67059     0.14416
  largest force 4.1 meV/Å
point 8
DAV:  14    -0.608278743367E+03   -0.67448E-08   -0.67585E-08  4800   0.213E-03
   1 F= -.60827874E+03 E0= -.60827874E+03  d E =-.177679-130  mag=     3.0000
  in kB      -3.59179    -4.01340    -3.70898    -0.16856     2.67789     0.15488
  largest force 1.9 meV/Å
point 9
DAV:  14    -0.608278743360E+03   -0.61118E-09   -0.87227E-09  4710   0.859E-04
   1 F= -.60827874E+03 E0= -.60827874E+03  d E =-.182043-130  mag=     3.0000
  in kB      -3.59203    -4.01390    -3.70965    -0.16854     2.67806     0.15502
  largest force 1.5 meV/Å
```

The last point's cell, positions and forces are:

```
  volume of cell :      695.23
      direct lattice vectors                 reciprocal lattice vectors
     7.586374600 -0.001697100 -0.000138200     0.131803454 -0.049685693 -0.038396465
     3.476566200  9.276788600 -0.070325300     0.000024099  0.107781981 -0.000647916
     2.899567100  0.058727900  9.877342200     0.000002016  0.000766698  0.101236659

 POSITION                                       TOTAL-FORCE (eV/Angst)
 -----------------------------------------------------------------------------------
      9.56844      4.32947      9.41304        -0.000736      0.000204     -0.000087
     11.03036      8.70384      8.31442        -0.000440     -0.000306     -0.000014
      6.80009      3.41817      3.48375         0.000056     -0.000950     -0.000763
      3.23142      1.35130      1.53353         0.000126     -0.000258      0.000107
      7.69447      5.62582      5.91649        -0.000824     -0.000272      0.000053
      8.63140      4.14330      8.47889         0.000679      0.000150      0.000284
      9.07045      7.81154      4.46443         0.000020     -0.000401     -0.000109
     10.67418      3.71805      9.02579         0.000194     -0.000221     -0.000448
      4.83986      8.67420      3.31533         0.000259      0.000671      0.000277
      9.35201      1.56481      5.60436         0.000063      0.000394     -0.000087
      4.39348      6.07007      1.21360        -0.000075      0.000077     -0.000230
      5.36348      0.47162      6.54958        -0.000210     -0.000126     -0.000126
      3.46820      4.04625      0.38583         0.000131     -0.000592     -0.000819
      3.73039      3.94234      2.78185        -0.000149     -0.000052     -0.000068
      6.91793      6.80647      8.11907         0.000300      0.000007      0.000131
     11.12610      5.78233      6.96522         0.000233     -0.000480      0.000296
      8.06017      1.12867      1.09389         0.000304     -0.000187      0.000492
      5.61611      4.89668      5.05261        -0.000294     -0.000930     -0.000021
      5.55765      1.09486      0.49215         0.000012     -0.000422      0.000105
      8.56337      8.79282      9.25412         0.000108      0.000136     -0.000421
      8.88385      4.22867      4.39773         0.000176      0.000830      0.000401
     11.18139      6.51373      3.95058        -0.000033      0.000364     -0.000049
      7.17807      3.32758      5.84345         0.000386     -0.000215     -0.000332
      6.53927      1.88315      8.63641        -0.000209      0.000670     -0.000744
     10.18172      8.02295      2.17979        -0.000068      0.000493      0.000353
      3.00484      0.95973      7.92776         0.000081      0.000275      0.000229
      7.57979      8.15224      1.17508        -0.000140      0.000165      0.000132
      7.25381      5.76865      3.54214         0.000204      0.000799      0.000310
      3.99841      2.90727      6.29254         0.000048      0.000350      0.000552
      6.84184      0.74438      3.85321        -0.000131     -0.000009      0.000396
      6.25817      3.77452      0.68705         0.000120      0.000096     -0.000459
     11.18629      8.45893      5.62287        -0.000509     -0.000366     -0.000070
      9.78449      5.63100      9.54853        -0.000248     -0.000550     -0.000800
      3.97092      1.08137      4.15688         0.000020      0.000182      0.000036
      8.96908      3.98318      1.55121         0.000113      0.000043      0.000466
      6.67423      8.40791      5.76271        -0.000173     -0.000397      0.000448
      9.66300      5.98693      0.07855         0.000156      0.000302      0.000001
      5.24808      2.11437      2.56954        -0.000139     -0.000486     -0.000184
      7.44371      1.27369      6.65755         0.000070      0.000017     -0.000153
      7.01629      7.94892      3.41403        -0.000191      0.000614     -0.001201
      3.39931      4.61511      5.00536         0.000213     -0.000371      0.000304
      7.23981      4.55329      4.66084        -0.000008     -0.000019      0.000392
     10.74189      8.23846      3.88702        -0.000371     -0.000406     -0.000244
      2.87106      5.16433      1.56968         0.000496      0.000159      0.001017
      6.75369      0.39491      9.87442         0.000106      0.000053      0.000023
      3.55780      1.02024      6.06807        -0.000126     -0.000170      0.000746
      9.11963      7.31560      7.01400        -0.000269      0.000040      0.000311
      8.95921      1.95050      2.96884         0.000083      0.000147     -0.000222
      5.57642      4.96244      7.62423         0.000280      0.001156     -0.000857
      6.14676      8.66371      9.70363         0.000306     -0.000206      0.000640
 -----------------------------------------------------------------------------------
    total drift:                               -0.010894     -0.004536     -0.004635
```

Strain 5 is ε₅ = 1.5%.

```
point 1
DAV:  35    -0.608263022443E+03    0.10868E-05   -0.14987E-05 10530   0.235E-02
   1 F= -.60826302E+03 E0= -.60826302E+03  d E =-.331491E-15  mag=     3.0000
  in kB      -5.01253    -4.53936    -2.55906    -0.67151     0.22437    -7.64616
  largest force 348.9 meV/Å
point 2
DAV:  11    -0.608282088528E+03   -0.15844E-05   -0.10706E-06  5520   0.101E-02
   1 F= -.60828209E+03 E0= -.60828209E+03  d E =-.311241E-11  mag=     3.0000
  in kB      -4.11422    -4.47639    -3.84995    -0.23001    -0.03773    -1.17219
  largest force 37.4 meV/Å
point 3
DAV:  10    -0.608282049092E+03   -0.18461E-05   -0.20666E-05  9885   0.196E-02
   1 F= -.60828205E+03 E0= -.60828205E+03  d E =-.287447-147  mag=     3.0000
  in kB      -3.75351    -3.99317    -3.50708    -0.12255    -0.23444    -1.09959
  largest force 48.1 meV/Å
point 4
DAV:   8    -0.608283171148E+03   -0.18178E-05   -0.92854E-06  7950   0.230E-02
   1 F= -.60828317E+03 E0= -.60828317E+03  d E =-.261427-147  mag=     3.0000
  in kB      -4.24210    -4.45588    -3.75582    -0.19749    -0.18020    -1.39568
  largest force 26.4 meV/Å
point 5
DAV:  14    -0.608259292404E+03   -0.35410E-06   -0.38334E-06  6660   0.130E-02
   1 F= -.60825929E+03 E0= -.60825929E+03  d E =-.108618E-12  mag=     3.0000
  in kB      -6.20589    -5.87307    -5.60292     0.09929     0.08201    -1.28287
  largest force 382.7 meV/Å
point 6
DAV:  14    -0.608282279989E+03   -0.85886E-06   -0.86912E-07  5505   0.812E-03
   1 F= -.60828228E+03 E0= -.60828228E+03  d E =-.963082-148  mag=     3.0000
  in kB      -4.25411    -4.55666    -3.72050    -0.16555    -0.14506    -1.36295
  largest force 42.7 meV/Å
point 7
DAV:  14    -0.608283095832E+03   -0.27912E-06   -0.43909E-07  4800   0.555E-03
   1 F= -.60828310E+03 E0= -.60828310E+03  d E =-.142162-141  mag=     3.0000
  in kB      -4.14025    -4.37384    -3.66965    -0.20256    -0.16715    -1.38141
  largest force 12.1 meV/Å
point 8
DAV:  14    -0.608283227936E+03   -0.48094E-08   -0.11027E-07  4800   0.291E-03
   1 F= -.60828323E+03 E0= -.60828323E+03  d E =-.175629-139  mag=     3.0000
  in kB      -4.28663    -4.48717    -3.81240    -0.18407    -0.14098    -1.39096
  largest force 15.1 meV/Å
point 9
DAV:  14    -0.608283329080E+03    0.14967E-07   -0.12069E-07  4800   0.321E-03
   1 F= -.60828333E+03 E0= -.60828333E+03  d E =-.911968-139  mag=     3.0000
  in kB      -4.28382    -4.44965    -3.78118    -0.16318    -0.14869    -1.33629
  largest force 6.1 meV/Å
point 10
DAV:  14    -0.608283349965E+03   -0.30625E-07   -0.93118E-08  4800   0.261E-03
   1 F= -.60828335E+03 E0= -.60828335E+03  d E =-.366566-138  mag=     3.0000
  in kB      -4.20037    -4.39395    -3.69338    -0.17734    -0.17085    -1.28947
  largest force 6.6 meV/Å
point 11
DAV:  14    -0.608283384140E+03   -0.85638E-08   -0.10174E-07  4800   0.307E-03
   1 F= -.60828338E+03 E0= -.60828338E+03  d E =-.147021-137  mag=     3.0000
  in kB      -4.21201    -4.39304    -3.71086    -0.16021    -0.16662    -1.30427
  largest force 2.7 meV/Å
point 12
DAV:  14    -0.608283384175E+03    0.20373E-08   -0.95840E-09  4755   0.947E-04
   1 F= -.60828338E+03 E0= -.60828338E+03  d E =-.241101-137  mag=     3.0000
  in kB      -4.21019    -4.39169    -3.70941    -0.16039    -0.16661    -1.30399
  largest force 2.9 meV/Å
```

The last point's cell, positions and forces are:

```
  volume of cell :      695.23
      direct lattice vectors                 reciprocal lattice vectors
     7.586373500 -0.001698200  0.056746900     0.132096062 -0.049397720 -0.039014542
     3.476560600  9.276783000  0.025324800     0.000035023  0.107786840 -0.001456543
     2.973654600  0.132815400  9.900085100    -0.000757259  0.000007423  0.101236588

 POSITION                                       TOTAL-FORCE (eV/Angst)
 -----------------------------------------------------------------------------------
      9.64336      4.39395      9.53598         0.000602     -0.000525      0.000493
     11.08363      8.77765      8.44262        -0.000383     -0.000168      0.001123
      6.82730      3.45199      3.58454        -0.000087     -0.000160     -0.000978
      3.24827      1.35769      1.55649         0.000590     -0.000340     -0.000209
      7.74945      5.67268      6.00163         0.000125      0.000315      0.000312
      8.70950      4.21829      8.59843        -0.002721     -0.000410      0.000787
      9.10256      7.84056      4.62642        -0.000468     -0.000600     -0.001198
     10.74262      3.76622      9.15864        -0.000661      0.000259     -0.000358
      4.86684      8.68986      3.39776         0.000380      0.000004     -0.000279
      9.40160      1.61786      5.68384        -0.000210      0.000104     -0.000493
      4.38631      6.10694      1.27731         0.000589      0.000311      0.000274
      5.40017      0.49549      6.59010         0.000257     -0.000418      0.000081
      3.47869      4.07885      0.43607         0.000156     -0.000226      0.000788
      3.74814      3.95421      2.82908         0.000212     -0.000189     -0.000249
      6.96850      6.86842      8.22020         0.000015      0.000296      0.000805
     11.16409      5.80765      7.08785        -0.000269      0.000185      0.000293
      8.04080      1.15082      1.18485        -0.000140     -0.000025      0.000268
      5.66467      4.96254      5.13716        -0.000303      0.000129     -0.000624
      5.55766      1.11270      0.48665         0.001302      0.000638      0.000931
      8.63508      8.85960      9.41276        -0.001098     -0.000355      0.000537
      8.92395      4.24886      4.48954         0.000315     -0.000010      0.000194
     11.20187      6.53539      4.08341         0.000307     -0.000671     -0.000718
      7.20924      3.38130      5.94416         0.000537     -0.000264      0.000115
      6.57858      1.95641      8.67503        -0.000305      0.000813     -0.000325
     10.18244      8.05688      2.33923        -0.000691     -0.000460     -0.000504
      3.05579      1.01753      7.95515         0.000078      0.000068     -0.000044
      7.61254      8.16254      1.28677        -0.000230     -0.000334      0.000999
      7.31475      5.80080      3.62179        -0.000089      0.000919     -0.001126
      4.06979      2.93745      6.33173        -0.000392      0.000057      0.000167
      6.87648      0.77068      3.92685        -0.000213     -0.000232     -0.000811
      6.24573      3.77485      0.78867         0.002079     -0.000349      0.000341
     11.23329      8.47771      5.76831         0.000155      0.000135      0.000879
      9.87558      5.69254      9.67233         0.000331      0.000328      0.001534
      4.01416      1.10840      4.18183         0.000043      0.000152     -0.000653
      8.97559      3.99621      1.64488        -0.000208      0.000227     -0.000289
      6.68990      8.45457      5.87460         0.000329     -0.000197     -0.000747
      9.65608      6.00970      0.21207        -0.000862      0.000122      0.000109
      5.29753      2.13909      2.59276        -0.000260     -0.000349     -0.000033
      7.47297      1.30975      6.69806         0.000825      0.000461     -0.001090
      7.06165      7.98388      3.53959        -0.001056     -0.000052     -0.002319
      3.44292      4.63286      5.06356         0.001296     -0.000745      0.000552
      7.28514      4.59375      4.74923        -0.000151     -0.000095      0.000267
     10.77123      8.26161      4.03780         0.000532      0.000202      0.000114
      2.87242      5.18350      1.62890        -0.000203      0.000133      0.000175
      6.82702      0.47313      9.91321        -0.000168      0.000310      0.001061
      3.60283      1.05895      6.09448        -0.000199      0.000642     -0.000113
      9.17243      7.34532      7.15515        -0.000173     -0.000040      0.000159
      8.98634      1.96728      3.04724         0.000126      0.000409     -0.000352
      5.62982      5.02634      7.69739         0.000135      0.000159      0.000084
      6.22578      8.74986      9.83856         0.000225     -0.000162      0.000068
 -----------------------------------------------------------------------------------
    total drift:                                0.002913     -0.003407     -0.001333
```

Strain 5 reversed is ε₅ = −1.5%.

```
point 1
DAV:  44    -0.608262732665E+03   -0.13245E-05   -0.21317E-05 12990   0.425E-02
   1 F= -.60826273E+03 E0= -.60826273E+03  d E =-.368944E-11  mag=     2.9994
  in kB      -3.01776    -3.65292    -5.11829     0.79424    -0.17187     7.65214
  largest force 369.4 meV/Å
point 2
DAV:  11    -0.608281512238E+03   -0.75631E-06   -0.10780E-06  5430   0.107E-02
   1 F= -.60828151E+03 E0= -.60828151E+03  d E =-.538215E-11  mag=     3.0000
  in kB      -4.24994    -3.80637    -3.95766     0.42492     0.09840     1.19583
  largest force 53.6 meV/Å
point 3
DAV:  11    -0.608281897658E+03   -0.69921E-06   -0.10824E-06  5475   0.105E-02
   1 F= -.60828190E+03 E0= -.60828190E+03  d E =-.378613-139  mag=     3.0000
  in kB      -3.98870    -4.02649    -4.13586     0.26918     0.14510     1.31148
  largest force 36.0 meV/Å
point 4
DAV:   8    -0.608282853435E+03    0.21989E-05   -0.62059E-06  8010   0.200E-02
   1 F= -.60828285E+03 E0= -.60828285E+03  d E =-.300038-134  mag=     3.0000
  in kB      -4.20886    -3.90606    -4.33790     0.38552     0.13074     1.62226
  largest force 8.1 meV/Å
point 5
DAV:  14    -0.608281607777E+03   -0.58186E-07   -0.37171E-07  4830   0.529E-03
   1 F= -.60828161E+03 E0= -.60828161E+03  d E =-.251323-125  mag=     3.0000
  in kB      -4.36914    -3.81460    -4.24488     0.43873     0.18951     1.43617
  largest force 27.3 meV/Å
point 6
DAV:  14    -0.608282849703E+03   -0.86526E-07   -0.27168E-07  4800   0.436E-03
   1 F= -.60828285E+03 E0= -.60828285E+03  d E =-.485807-128  mag=     3.0000
  in kB      -4.20018    -3.84368    -4.20907     0.38634     0.13787     1.50435
  largest force 8.7 meV/Å
point 7
DAV:  14    -0.608282919275E+03   -0.77707E-08   -0.95164E-08  4800   0.288E-03
   1 F= -.60828292E+03 E0= -.60828292E+03  d E =-.253466-128  mag=     3.0000
  in kB      -4.20055    -3.89213    -4.22405     0.36711     0.14699     1.51760
  largest force 2.3 meV/Å
point 8
DAV:  14    -0.608282913681E+03   -0.19143E-07   -0.81932E-08  4800   0.262E-03
   1 F= -.60828291E+03 E0= -.60828291E+03  d E =-.344253-128  mag=     3.0000
  in kB      -4.20060    -3.87664    -4.26818     0.37942     0.15294     1.54451
  largest force 3.6 meV/Å
point 9
DAV:  14    -0.608282936673E+03   -0.16509E-07   -0.74500E-08  4800   0.238E-03
   1 F= -.60828294E+03 E0= -.60828294E+03  d E =-.455942-128  mag=     3.0000
  in kB      -4.19157    -3.89000    -4.23537     0.36681     0.15161     1.52724
  largest force 1.9 meV/Å
point 10
DAV:  14    -0.608282936714E+03   -0.14770E-08   -0.96034E-09  4605   0.919E-04
   1 F= -.60828294E+03 E0= -.60828294E+03  d E =-.459487-128  mag=     3.0000
  in kB      -4.19499    -3.89395    -4.23866     0.36684     0.15155     1.52723
  largest force 1.3 meV/Å
```

The last point's cell, positions and forces are:

```
  volume of cell :      695.23
      direct lattice vectors                 reciprocal lattice vectors
     7.586375700 -0.001698200 -0.057048700     0.131525674 -0.049397720 -0.037037381
     3.476571800  9.276783000 -0.026823600     0.000013178  0.107786840 -0.001456181
     2.825479600  0.132815400  9.856591500     0.000761290  0.000007422  0.101236620

 POSITION                                       TOTAL-FORCE (eV/Angst)
 -----------------------------------------------------------------------------------
      9.48994      4.37932      9.36885         0.000333      0.000074     -0.000528
     10.97161      8.77151      8.32690        -0.000018     -0.000137     -0.000320
      6.75517      3.45268      3.47097        -0.000010     -0.000113      0.000314
      3.22151      1.34020      1.51976        -0.000044     -0.000292     -0.000259
      7.66871      5.65689      5.90409        -0.000094      0.000369     -0.000548
      8.54607      4.20346      8.43936        -0.000739      0.000496     -0.000345
      9.04162      7.85062      4.44298        -0.000799      0.000827     -0.000182
     10.58806      3.76286      8.97265         0.000230      0.000153      0.000410
      4.81171      8.71904      3.35352        -0.000262     -0.000996      0.000199
      9.30475      1.59005      5.51606         0.000428     -0.000038      0.000572
      4.38418      6.08726      1.23700         0.000107     -0.000334      0.000097
      5.32886      0.53286      6.51296         0.000238     -0.000684     -0.000166
      3.45040      4.06201      0.41665        -0.000425     -0.000744      0.000448
      3.68572      3.96834      2.80913         0.000087      0.000493     -0.000145
      6.86855      6.86170      8.11028         0.000138      0.000038      0.000216
     11.08064      5.83471      6.92723         0.000222     -0.000137      0.000226
      8.08617      1.13839      0.99761         0.000112      0.000241      0.000343
      5.58041      4.92955      5.05521         0.000549      0.000474     -0.000782
      5.56144      1.06761      0.50378        -0.000278      0.000090      0.000007
      8.49627      8.86933      9.23601        -0.000010     -0.000320      0.000168
      8.84272      4.25573      4.36954         0.000304     -0.000173      0.000241
     11.16256      6.55893      3.93195        -0.000912     -0.000030     -0.000259
      7.14601      3.35996      5.83111        -0.000067      0.000584      0.000381
      6.50282      1.95788      8.60929        -0.000112      0.000038      0.000364
     10.16642      8.04627      2.15534         0.000197      0.000565      0.000272
      2.94009      1.00860      7.89263         0.000170     -0.000171      0.000336
      7.54298      8.12971      1.19790         0.000034      0.000408     -0.000395
      7.20817      5.80248      3.53542         0.000246     -0.000255      0.000048
      3.93804      2.95057      6.28228         0.000643      0.000357      0.000005
      6.80746      0.78206      3.76553         0.000566      0.000607      0.000148
      6.25374      3.74767      0.66368        -0.000319      0.000033     -0.000415
     11.14698      8.51322      5.60253         0.000171     -0.000443      0.000170
      9.71349      5.67883      9.51042         0.000077     -0.000726     -0.000470
      3.93894      1.12649      4.13274        -0.000272      0.000362     -0.000387
      8.93518      4.03505      1.50327        -0.000318     -0.000316      0.000415
      6.65563      8.44687      5.76880        -0.000573      0.000081     -0.000132
      9.66500      6.00870      0.02685         0.000053     -0.000138     -0.000111
      5.20877      2.15629      2.54580        -0.000182     -0.000231      0.000014
      7.42488      1.31396      6.63662        -0.000238     -0.000427      0.000202
      6.97872      7.98036      3.42789        -0.000081     -0.000149     -0.000181
      3.34980      4.66720      5.02803         0.000325     -0.000027     -0.000178
      7.20276      4.58225      4.64889        -0.000010      0.000110     -0.000122
     10.71272      8.27962      3.86478        -0.000383     -0.000734      0.000221
      2.85006      5.19666      1.58657        -0.000072      0.001015      0.000294
      3.85747      0.32610     -0.01480         0.000908      0.000792      0.000461
      3.51551      1.06439      6.03912        -0.000383     -0.000812     -0.000798
      9.06469      7.37018      6.99858        -0.000055     -0.000263      0.000223
      8.93207      1.98278      2.89072         0.000608      0.000200     -0.000052
      5.53751      5.01700      7.61916         0.000173      0.000165     -0.000145
      6.09324      8.73408      9.71879        -0.000265      0.000120      0.000123
 -----------------------------------------------------------------------------------
    total drift:                                0.005614      0.006555      0.008004
```

Strain 6 is ε₆ = 1.5%.

```
point 1
DAV:  34    -0.608262114235E+03   -0.14014E-06   -0.84720E-06  8880   0.204E-02
   1 F= -.60826211E+03 E0= -.60826211E+03  d E =-.225458-148  mag=     3.0003
  in kB      -4.54209    -5.08792    -3.77365    -7.83102    -0.43999    -0.68144
  largest force 314.2 meV/Å
point 2
DAV:  10    -0.608281403639E+03   -0.13329E-05   -0.16425E-05 11445   0.274E-02
   1 F= -.60828140E+03 E0= -.60828140E+03  d E =-.582054-140  mag=     3.0000
  in kB      -4.21443    -4.59066    -4.01324    -1.18671     0.34367    -0.18380
  largest force 46.6 meV/Å
point 3
DAV:  11    -0.608280725219E+03   -0.12319E-05   -0.42395E-06  7545   0.146E-02
   1 F= -.60828073E+03 E0= -.60828073E+03  d E =-.158112-143  mag=     3.0000
  in kB      -4.03471    -4.65370    -3.80321    -1.07784     0.36425    -0.10357
  largest force 57.9 meV/Å
point 4
DAV:   8    -0.608282753248E+03   -0.11873E-05   -0.93832E-06  8880   0.215E-02
   1 F= -.60828275E+03 E0= -.60828275E+03  d E =-.301719-137  mag=     3.0000
  in kB      -4.37547    -4.70859    -4.06734    -1.51035     0.25418    -0.21308
  largest force 28.4 meV/Å
point 5
DAV:  14    -0.608282280804E+03   -0.18452E-07   -0.14976E-07  4800   0.345E-03
   1 F= -.60828228E+03 E0= -.60828228E+03  d E =-.507905-133  mag=     3.0000
  in kB      -4.26936    -4.47255    -3.99124    -1.48533     0.26528    -0.19765
  largest force 16.5 meV/Å
point 6
DAV:  14    -0.608282688292E+03   -0.11401E-07   -0.99335E-08  4800   0.299E-03
   1 F= -.60828269E+03 E0= -.60828269E+03  d E =-.246218-133  mag=     3.0000
  in kB      -4.25700    -4.59129    -3.96547    -1.49845     0.26837    -0.20316
  largest force 9.2 meV/Å
point 7
DAV:  14    -0.608282662335E+03   -0.32007E-07   -0.10418E-07  4800   0.308E-03
   1 F= -.60828266E+03 E0= -.60828266E+03  d E =-.192912-133  mag=     3.0000
  in kB      -4.33499    -4.60375    -3.99603    -1.45035     0.29306    -0.18413
  largest force 7.3 meV/Å
point 8
DAV:  14    -0.608282740556E+03   -0.10150E-07   -0.75965E-08  4800   0.245E-03
   1 F= -.60828274E+03 E0= -.60828274E+03  d E =-.270355-133  mag=     3.0000
  in kB      -4.29812    -4.63138    -3.96380    -1.44093     0.28487    -0.16781
  largest force 5.7 meV/Å
point 9
DAV:  14    -0.608282771976E+03   -0.17812E-07   -0.87505E-08  4800   0.288E-03
   1 F= -.60828277E+03 E0= -.60828277E+03  d E =-.197044-133  mag=     3.0000
  in kB      -4.28777    -4.63201    -3.92595    -1.44505     0.28207    -0.18019
  largest force 4.8 meV/Å
point 10
DAV:  14    -0.608282772081E+03   -0.34997E-08   -0.84216E-09  4665   0.938E-04
   1 F= -.60828277E+03 E0= -.60828277E+03  d E =-.206929-133  mag=     3.0000
  in kB      -4.28491    -4.62897    -3.92318    -1.44488     0.28203    -0.18028
  largest force 4.9 meV/Å
```

The last point's cell, positions and forces are:

```
  volume of cell :      695.23
      direct lattice vectors                 reciprocal lattice vectors
     7.586361900  0.055199600 -0.000150900     0.132181371 -0.050389081 -0.038023822
     3.546142100  9.302857200 -0.000749400    -0.000784346  0.107792723 -0.001456281
     2.900563200  0.154562200  9.878338300     0.000001960  0.000007408  0.101230910

 POSITION                                       TOTAL-FORCE (eV/Angst)
 -----------------------------------------------------------------------------------
      9.60797      4.44336      9.45198         0.000043     -0.000291     -0.000493
     11.09031      8.85106      8.37903         0.000345      0.000291     -0.000174
      6.81394      3.51537      3.53196         0.000105      0.000149     -0.000733
      3.23506      1.38042      1.53349         0.000330     -0.000689     -0.000093
      7.75016      5.72387      5.95543        -0.000877     -0.000329      0.000712
      8.66868      4.25431      8.52172         0.001287     -0.001007     -0.001087
      9.14745      7.91585      4.53810        -0.000643      0.001641     -0.000208
     10.71523      3.83930      9.06102        -0.000755     -0.002844      0.003970
      4.91074      8.73702      3.37577        -0.000127     -0.001054      0.000150
      9.35341      1.66286      5.59648        -0.000017      0.000672      0.000471
      4.41758      6.12173      1.25037         0.000682     -0.000559      0.001077
      5.37528      0.55897      6.54955        -0.000232     -0.000281      0.000445
      3.50126      4.09278      0.42441         0.000409      0.000329      0.000269
      3.75433      3.99042      2.81630        -0.000186     -0.000849      0.000148
      6.96552      6.91008      8.17304         0.000281      0.000375      0.000272
     11.15220      5.90201      7.00610         0.000490     -0.000921      0.000119
      8.04899      1.21050      1.10238        -0.000238      0.000342      0.000360
      5.65574      5.00413      5.10963        -0.000195     -0.000148     -0.000554
      5.55135      1.13335      0.48081         0.000347      0.000650      0.000090
      8.63292      8.93148      9.32832        -0.000250     -0.000045     -0.000208
      8.91354      4.31344      4.42498        -0.000110     -0.000592      0.000040
      3.66696      6.57459      3.98900        -0.002688     -0.000883      0.000137
      7.21320      3.42978      5.89080        -0.000720     -0.000322      0.000135
      6.52936      2.00729      8.63331         0.000149     -0.000038      0.000264
     10.23608      8.15509      2.25165        -0.000062     -0.000493     -0.000873
      3.00571      1.03535      7.92202        -0.000565     -0.000198      0.000375
      7.64927      8.20614      1.23905         0.000068     -0.000323     -0.000188
      7.28858      5.86581      3.58582         0.000671     -0.000394     -0.000667
      4.00337      2.97237      6.29577         0.000290      0.000190      0.000470
      6.84806      0.83594      3.86990         0.000777      0.001264     -0.000744
      6.30117      3.78862      0.72648        -0.001947      0.004157      0.000029
     11.26998      8.56129      5.68790         0.000082      0.000380      0.000259
      9.81726      5.74580      9.59182         0.001827     -0.000180     -0.002548
      3.98109      1.14439      4.15337         0.000210      0.000654     -0.000014
      8.99442      4.08948      1.57538         0.000006      0.000184      0.000433
      6.76112      8.49898      5.82868        -0.000754     -0.000033     -0.000209
      9.69313      6.08757      0.11562         0.000678     -0.000070      0.000360
      5.28013      2.17649      2.57331         0.000341      0.000588     -0.000639
      7.45339      1.35786      6.66427         0.000128     -0.000079     -0.000289
      7.10210      8.05162      3.48137        -0.000096     -0.000282     -0.000342
      3.42715      4.68458      5.03759         0.000199      0.000808     -0.000638
      7.27517      4.64972      4.70385        -0.000254      0.000068      0.000238
     10.81616      8.35372      3.95535         0.001348     -0.000540      0.000651
      2.89546      5.21217      1.60512        -0.000312     -0.001123      0.000331
      6.75083      0.51833      9.87113         0.000263      0.000911     -0.000083
      3.56573      1.08849      6.06459        -0.000231      0.000527      0.000026
      9.16069      7.42513      7.07790        -0.000101      0.000000     -0.000291
      8.96659      2.04270      2.97136        -0.000058      0.000371     -0.000078
      5.62549      5.06995      7.66404        -0.000018      0.000142     -0.000346
      6.22892      8.79119      9.78664         0.000082     -0.000128     -0.000335
 -----------------------------------------------------------------------------------
    total drift:                                0.003698      0.010261      0.008672
```

Strain 6 reversed is ε₆ = −1.5%.

```
point 1
DAV:  74    -0.608261287935E+03   -0.24338E-06   -0.16768E-05 10710   0.329E-02
   1 F= -.60826129E+03 E0= -.60826129E+03  d E =-.319120-130  mag=     3.0002
  in kB      -3.44484    -2.97329    -4.09740     7.99971     0.47412     0.78856
  largest force 302.2 meV/Å
point 2
DAV:  11    -0.608280713034E+03   -0.15723E-05   -0.25404E-06  5460   0.135E-02
   1 F= -.60828071E+03 E0= -.60828071E+03  d E =-.380912-131  mag=     3.0000
  in kB      -3.83570    -3.76793    -4.00777     1.53916    -0.26765     0.43466
  largest force 28.7 meV/Å
point 3
DAV:  10    -0.608280709204E+03   -0.13246E-05   -0.12159E-05  8835   0.178E-02
   1 F= -.60828071E+03 E0= -.60828071E+03  d E =-.169899-127  mag=     3.0000
  in kB      -3.96554    -3.54891    -3.86417     1.49819    -0.24566     0.31053
  largest force 29.3 meV/Å
point 4
DAV:   8    -0.608281547450E+03    0.10880E-06   -0.67745E-06  7860   0.143E-02
   1 F= -.60828155E+03 E0= -.60828155E+03  d E =-.102240-130  mag=     3.0000
  in kB      -4.16360    -3.93214    -4.03200     1.72652    -0.15865     0.36779
  largest force 18.1 meV/Å
point 5
DAV:  14    -0.608274739126E+03   -0.43960E-06   -0.49800E-07  5160   0.598E-03
   1 F= -.60827474E+03 E0= -.60827474E+03  d E =-.138807-136  mag=     3.0000
  in kB      -4.41375    -4.81119    -4.28867     1.76108    -0.06690     0.59231
  largest force 179.1 meV/Å
point 6
DAV:  14    -0.608281304861E+03   -0.33935E-06   -0.60072E-07  4860   0.688E-03
   1 F= -.60828130E+03 E0= -.60828130E+03  d E =-.169999-131  mag=     3.0000
  in kB      -3.92432    -3.79949    -3.88933     1.69783    -0.17771     0.34260
  largest force 23.2 meV/Å
point 7
DAV:  14    -0.608281565421E+03   -0.36867E-07   -0.19268E-07  4800   0.415E-03
   1 F= -.60828157E+03 E0= -.60828157E+03  d E =-.602325-131  mag=     3.0000
  in kB      -4.02745    -3.85178    -3.94597     1.73496    -0.17318     0.38030
  largest force 8.8 meV/Å
point 8
DAV:  14    -0.608281610468E+03   -0.24920E-07   -0.11983E-07  4800   0.312E-03
   1 F= -.60828161E+03 E0= -.60828161E+03  d E =-.119743-130  mag=     3.0000
  in kB      -4.01921    -3.90172    -4.01794     1.75809    -0.19876     0.37543
  largest force 14.0 meV/Å
point 9
DAV:  14    -0.608281686008E+03   -0.18626E-08   -0.94557E-08  4800   0.266E-03
   1 F= -.60828169E+03 E0= -.60828169E+03  d E =-.949073-131  mag=     3.0000
  in kB      -4.01171    -3.84987    -3.96700     1.71228    -0.18184     0.38047
  largest force 5.2 meV/Å
point 10
DAV:  14    -0.608281685957E+03   -0.34634E-08   -0.70126E-09  4665   0.833E-04
   1 F= -.60828169E+03 E0= -.60828169E+03  d E =-.952159-131  mag=     3.0000
  in kB      -4.01133    -3.84942    -3.96672     1.71242    -0.18178     0.38048
  largest force 5.5 meV/Å
```

The last point's cell, positions and forces are:

```
  volume of cell :      695.23
      direct lattice vectors                 reciprocal lattice vectors
     7.586387300 -0.058596000 -0.000150900     0.131440365 -0.048411917 -0.038023823
     3.406990300  9.250708800 -0.000749400     0.000832547  0.107793084 -0.001456280
     2.898571000  0.111068600  9.878338300     0.000002071  0.000007438  0.101230910

 POSITION                                       TOTAL-FORCE (eV/Angst)
 -----------------------------------------------------------------------------------
      9.52466      4.32881      9.45108         0.001135      0.000932     -0.000055
     10.96704      8.69787      8.39241        -0.000294      0.000416     -0.000009
      6.76691      3.39468      3.51839        -0.000205     -0.001139      0.000886
      3.23584      1.31511      1.54595         0.000371     -0.000639     -0.000293
      7.66654      5.60461      5.95123         0.000562      0.000272     -0.000648
      8.58327      4.17113      8.51618         0.000783      0.000344      0.001372
      8.99781      7.77653      4.53258        -0.000313     -0.000254     -0.000017
     10.61139      3.68539      9.06485        -0.001731      0.005146     -0.001113
      4.76854      8.67345      3.37642         0.000274      0.000314     -0.000461
      9.35173      1.54335      5.60535         0.001056     -0.000540     -0.000155
      4.35263      6.07285      1.26154         0.000106      0.000603      0.000053
      5.35331      0.46843      6.55323        -0.000737      0.000283     -0.000184
      3.42802      4.04709      0.42760         0.000043      0.000110      0.000347
      3.67954      3.93263      2.82095        -0.000361     -0.000530      0.000045
      6.87416      6.81870      8.15806        -0.000411      0.000790     -0.000154
     11.09267      5.73879      7.00836        -0.000361      0.000645      0.000115
      8.08500      1.07522      1.07908         0.000566      0.000296     -0.000253
      5.58708      4.88951      5.08161         0.000681     -0.001041      0.000432
      5.56954      1.04439      0.51387         0.000800      0.000530     -0.000040
      8.50018      8.79660      9.32032        -0.000953     -0.000772      0.000508
      8.85090      4.19426      4.43088        -0.000289      0.000706     -0.000875
     11.11150      6.46568      4.02620         0.000337      0.000921     -0.000095
      7.13996      3.31067      5.87921         0.000790      0.000250      0.000071
      6.55381      1.90730      8.65396        -0.000327     -0.000666      0.000376
     10.11311      7.95038      2.24355        -0.000142      0.000009      0.000237
      2.99244      0.99074      7.92754         0.000290      0.000111      0.000032
      7.50603      8.08350      1.24740         0.000306      0.000419     -0.000296
      7.23206      5.74441      3.57318        -0.001187     -0.000952     -0.000400
      4.00279      2.91520      6.31711        -0.000179      0.000019     -0.000338
      6.83601      0.71821      3.82216         0.000630     -0.000483      0.000099
      6.19876      3.73308      0.72432         0.002464     -0.004066     -0.000271
     11.11193      8.43121      5.68334         0.000021     -0.000177     -0.000258
      9.77611      5.62320      9.58994        -0.004005     -0.001443      0.003068
      3.96949      1.08840      4.16167         0.000297      0.000086     -0.000101
      8.91577      3.94217      1.57084        -0.000659     -0.001009     -0.000517
      6.58394      8.40104      5.81733         0.000210     -0.000022     -0.000352
      9.62819      5.93014      0.12056         0.000340     -0.000309      0.000477
      5.22809      2.11229      2.56960        -0.000070      0.000186     -0.000053
      7.44180      1.26538      6.67550        -0.000012      0.001161      0.000404
      6.94010      7.92368      3.48633         0.000010      0.000356     -0.000372
      3.36055      4.61473      5.05377         0.000162     -0.000187     -0.000390
      7.21030      4.52906      4.69173         0.000058      0.000018     -0.000165
     10.66876      8.18847      3.94801        -0.000695     -0.000229      0.000134
      2.82686      5.16794      1.60862         0.000348     -0.000704     -0.000016
      3.86185      0.30129      0.00781         0.000368      0.000101      0.000198
      3.55172      1.03382      6.07005        -0.000557      0.000400     -0.000360
      9.07550      7.28895      7.07653         0.000579     -0.000303      0.000103
      8.95255      1.90877      2.96679         0.000211      0.000221     -0.000047
      5.54266      4.97287      7.65104        -0.000136      0.000007     -0.000147
      6.09223      8.69118      9.77146        -0.000176     -0.000183     -0.000524
 -----------------------------------------------------------------------------------
    total drift:                               -0.020445     -0.008204      0.014738
```

### From the stresses to their changes

With a finite basis, VASP's normal stresses carry an offset, which its energies don't, and which falls as one over the volume. It can be read from any strain that changes the volume, provided that both its cells settled and stayed in the same state. Between the two signs, Simpson's rule gives the work per volume as (σ₊ + 4σ₀ + σ₋)·ε/3, and the excess of that over the rise in energy per volume, divided by the change in relative volume, is the offset.

| strain | work (MPa) | rise in energy (MPa) | change in relative volume | offset (GPa) |
| --- | --- | --- | --- | --- |
| 1 | 8.26 | -0.18 | 0.020 | 0.422 |
| 2 | 8.24 | -0.15 | 0.020 | 0.419 |
| 3 | 7.97 | -0.39 | 0.020 | 0.418 |

Their median, 0.419 GPa, times the unstrained volume over the cell's own, is taken off every normal stress from here on. The values span 0.004 GPa. That leaves the unstrained cell with a stress of -0.001 -0.003 -0.018 0.001 -0.004 -0.005 GPa.

Strain 1. Less the offset, the relaxed stress is 0.611 0.187 0.192 0.039 -0.004 0.002 GPa, and the opposite strain's -0.648 -0.214 -0.263 -0.035 -0.007 -0.018. Half their difference is 0.630 0.201 0.227 0.037 0.002 0.010 GPa. From the first points, with the atoms clamped, it is 1.959 0.551 0.530 0.056 0.067 0.035 GPa. The atoms relaxed away from where the strain put them. Taking half the difference between the two signs, the root mean square and the largest shift of each element are, in mÅ: C 10.4 and 10.4; F 20.5 and 46.4; Na 16.1 and 25.1; Si 6.0 and 6.0; Mn 11.3 and 11.3; Se 11.9 and 11.9; Pt 17.1 and 23.3; Pb 21.7 and 36.9.

Strain 2. Less the offset, the relaxed stress is 0.195 0.513 0.203 0.003 0.013 0.012 GPa, and the opposite strain's -0.211 -0.544 -0.274 -0.008 -0.028 -0.038. Half their difference is 0.203 0.529 0.238 0.005 0.021 0.025 GPa. From the first points, with the atoms clamped, it is 0.552 1.990 0.636 -0.031 0.029 0.069 GPa. The atoms relaxed away from where the strain put them. Taking half the difference between the two signs, the root mean square and the largest shift of each element are, in mÅ: C 12.5 and 12.5; F 21.7 and 46.4; Na 25.5 and 38.5; Si 19.6 and 19.6; Mn 9.3 and 9.3; Se 11.7 and 11.7; Pt 13.2 and 16.2; Pb 22.8 and 34.7.

Strain 3. Less the offset, the relaxed stress is 0.216 0.231 0.563 0.015 -0.020 -0.006 GPa, and the opposite strain's -0.233 -0.249 -0.615 -0.018 0.010 -0.009. Half their difference is 0.225 0.240 0.589 0.016 -0.015 0.002 GPa. From the first points, with the atoms clamped, it is 0.528 0.631 2.004 0.020 -0.087 -0.011 GPa. The atoms relaxed away from where the strain put them. Taking half the difference between the two signs, the root mean square and the largest shift of each element are, in mÅ: C 3.6 and 3.6; F 26.7 and 58.8; Na 21.5 and 35.3; Si 26.8 and 26.8; Mn 10.2 and 10.2; Se 8.4 and 8.4; Pt 12.9 and 15.4; Pb 23.9 and 36.4.

Strain 4. Less the offset, the relaxed stress is 0.050 0.015 -0.004 0.263 0.010 -0.033 GPa, and the opposite strain's -0.060 -0.018 -0.048 -0.268 -0.016 0.017. Half their difference is 0.055 0.016 0.022 0.265 0.013 -0.025 GPa. From the first points, with the atoms clamped, it is 0.081 -0.050 0.022 0.947 -0.019 0.046 GPa. The atoms relaxed away from where the strain put them. Taking half the difference between the two signs, the root mean square and the largest shift of each element are, in mÅ: C 15.0 and 15.0; F 15.6 and 27.2; Na 16.4 and 22.0; Si 4.1 and 4.1; Mn 3.4 and 3.4; Se 18.0 and 18.0; Pt 8.4 and 10.5; Pb 14.0 and 17.1.

Strain 5. Less the offset, the relaxed stress is 0.002 0.020 -0.049 0.017 0.130 0.016 GPa, and the opposite strain's 0.000 -0.030 0.004 -0.015 -0.153 -0.037. Half their difference is 0.001 0.025 -0.026 0.016 0.142 0.026 GPa. From the first points, with the atoms clamped, it is 0.100 0.044 -0.128 -0.020 0.765 0.073 GPa. The atoms relaxed away from where the strain put them. Taking half the difference between the two signs, the root mean square and the largest shift of each element are, in mÅ: C 15.0 and 15.0; F 23.5 and 55.4; Na 27.1 and 36.2; Si 9.3 and 9.3; Mn 10.8 and 10.8; Se 6.6 and 6.6; Pt 12.0 and 16.7; Pb 15.1 and 17.3.

Strain 6. Less the offset, the relaxed stress is 0.009 0.043 -0.027 -0.028 0.018 0.144 GPa, and the opposite strain's -0.018 -0.035 -0.023 0.018 -0.038 -0.171. Half their difference is 0.014 0.039 -0.002 -0.023 0.028 0.158 GPa. From the first points, with the atoms clamped, it is 0.055 0.106 -0.016 0.046 0.074 0.792 GPa. The atoms relaxed away from where the strain put them. Taking half the difference between the two signs, the root mean square and the largest shift of each element are, in mÅ: C 16.9 and 16.9; F 18.6 and 29.9; Na 16.1 and 24.1; Si 8.8 and 8.8; Mn 12.4 and 12.4; Se 5.0 and 5.0; Pt 8.3 and 11.4; Pb 10.1 and 12.6.

### Checks

The energies give a second estimate of each strain's stiffness, ε·Cε/|ε|², which owes nothing to the stresses. It can be much noisier, since the number of plane waves changes in steps with the cell, and so is only a check against gross errors. The sag is the work done on a cell, by the trapezoid rule, less its rise in energy, as a mean over the two signs. It is near zero if the response is linear, and large if the atoms or electrons fell into another state.

| strain | stiffness from the stresses (GPa) | from the energies (GPa) | mean sag (meV/atom) | largest shift of an atom (mÅ) | largest stress that the fit misses (GPa) |
| --- | --- | --- | --- | --- | --- |
| 1 | 63.0 | 61.8 | 0.005 | 49.8 | 0.001 |
| 2 | 52.9 | 52.2 | 0.003 | 47.9 | 0.004 |
| 3 | 58.9 | 56.5 | 0.010 | 62.4 | 0.002 |
| 4 | 17.7 | 16.5 | 0.011 | 29.9 | 0.003 |
| 5 | 9.4 | 8.3 | 0.012 | 58.9 | 0.002 |
| 6 | 10.5 | 10.2 | 0.004 | 33.0 | 0.001 |

To test the k-mesh, strain 1's relaxed cells were calculated again on a 4×3×3 mesh, without relaxing further. Less the offset, the stress came out, in GPa, as:

```
strain 1          0.6117 0.1877 0.1918 0.0393 -0.0041 0.0021
strain 1 reversed -0.6433 -0.2106 -0.2602 -0.0356 -0.0076 -0.0190
```

Divided by the strain's smallest component, 1%, the change in half their difference moves a constant by at most 0.20 GPa.

To test the strain's size, strain 6 was repeated at half of it.

For ε₆ = 0.75%, the points were:

```
point 1
DAV:  35    -0.608280938624E+03   -0.18055E-05   -0.37670E-06  6330   0.151E-02
   1 F= -.60828094E+03 E0= -.60828094E+03  d E =-.125806E-18  mag=     3.0000
  in kB      -4.35036    -4.64957    -3.90334    -3.87212    -0.18445    -0.32158
  largest force 154.6 meV/Å
point 2
DAV:   9    -0.608285693363E+03   -0.16985E-05   -0.16343E-05 11010   0.201E-02
   1 F= -.60828569E+03 E0= -.60828569E+03  d E =-.178549E-16  mag=     3.0000
  in kB      -4.15970    -4.29868    -3.93391    -0.52544     0.16519    -0.09755
  largest force 21.2 meV/Å
point 3
DAV:   8    -0.608285651394E+03   -0.51725E-06   -0.41983E-06  7545   0.166E-02
   1 F= -.60828565E+03 E0= -.60828565E+03  d E =-.495951E-15  mag=     3.0000
  in kB      -4.32669    -4.61929    -4.08521    -0.39816     0.16660    -0.01686
  largest force 16.1 meV/Å
point 4
DAV:  12    -0.608272710601E+03   -0.10646E-05   -0.15512E-06  5610   0.109E-02
   1 F= -.60827271E+03 E0= -.60827271E+03  d E =-.262858E-14  mag=     3.0000
  in kB      -4.48325    -5.47918    -4.23746    -0.69361     0.18029     0.41885
  largest force 223.2 meV/Å
point 5
DAV:  14    -0.608285413734E+03   -0.64338E-06   -0.70875E-07  5355   0.687E-03
   1 F= -.60828541E+03 E0= -.60828541E+03  d E =-.282251E-12  mag=     3.0000
  in kB      -4.14445    -4.42041    -3.83980    -0.74921     0.09862    -0.00760
  largest force 26.6 meV/Å
point 6
DAV:  14    -0.608285752267E+03   -0.64218E-07   -0.20736E-07  4800   0.441E-03
   1 F= -.60828575E+03 E0= -.60828575E+03  d E =-.575914-148  mag=     3.0000
  in kB      -4.23641    -4.51778    -3.95987    -0.73794     0.12580    -0.02154
  largest force 12.9 meV/Å
point 7
DAV:  14    -0.608285876748E+03   -0.11794E-07   -0.63208E-08  4800   0.245E-03
   1 F= -.60828588E+03 E0= -.60828588E+03  d E =-.635023-141  mag=     3.0000
  in kB      -4.26312    -4.52003    -3.96918    -0.91899     0.10106    -0.02785
  largest force 15.0 meV/Å
point 8
DAV:  14    -0.608286022090E+03    0.92186E-08   -0.89458E-08  4800   0.265E-03
   1 F= -.60828602E+03 E0= -.60828602E+03  d E =-.131266-137  mag=     3.0000
  in kB      -4.31876    -4.50481    -3.98616    -0.88464     0.11389    -0.02038
  largest force 14.4 meV/Å
point 9
DAV:  14    -0.608286102767E+03   -0.34415E-08   -0.93927E-08  4800   0.278E-03
   1 F= -.60828610E+03 E0= -.60828610E+03  d E =-.199538-135  mag=     3.0000
  in kB      -4.29122    -4.38387    -3.94103    -0.69244     0.14612    -0.01850
  largest force 7.6 meV/Å
point 10
DAV:  14    -0.608286137815E+03   -0.10536E-07   -0.78019E-08  4800   0.247E-03
   1 F= -.60828614E+03 E0= -.60828614E+03  d E =-.354593-134  mag=     3.0000
  in kB      -4.22464    -4.40658    -3.94385    -0.66432     0.12806    -0.01993
  largest force 3.8 meV/Å
point 11
DAV:  14    -0.608286137860E+03    0.22847E-08   -0.70955E-09  4770   0.838E-04
   1 F= -.60828614E+03 E0= -.60828614E+03  d E =-.673854-134  mag=     3.0000
  in kB      -4.22500    -4.40669    -3.94434    -0.66428     0.12792    -0.02025
  largest force 2.8 meV/Å
```

For ε₆ = −0.75%, the points were:

```
point 1
DAV:  33    -0.608280699559E+03    0.20156E-05   -0.85531E-06  9240   0.208E-02
   1 F= -.60828070E+03 E0= -.60828070E+03  d E =-.603624E-11  mag=     3.0009
  in kB      -3.86948    -3.67128    -4.11189     4.02498     0.31307     0.38395
  largest force 153.3 meV/Å
point 2
DAV:   9    -0.608285618284E+03   -0.17857E-05   -0.81796E-06  7470   0.163E-02
   1 F= -.60828562E+03 E0= -.60828562E+03  d E =-.314288-146  mag=     3.0000
  in kB      -3.99138    -3.85840    -3.93450     0.76305    -0.14911     0.20776
  largest force 16.4 meV/Å
point 3
DAV:   8    -0.608285674823E+03    0.13050E-05   -0.26874E-06  6090   0.162E-02
   1 F= -.60828567E+03 E0= -.60828567E+03  d E =-.121452-140  mag=     3.0000
  in kB      -4.17337    -3.96415    -4.04532     0.81306    -0.10507     0.19095
  largest force 9.4 meV/Å
point 4
DAV:   6    -0.608285741126E+03   -0.90658E-08   -0.11208E-05  9930   0.246E-02
   1 F= -.60828574E+03 E0= -.60828574E+03  d E =-.264077-137  mag=     3.0000
  in kB      -4.21230    -4.01716    -4.12527     0.92498    -0.09465     0.18359
  largest force 7.3 meV/Å
point 5
DAV:  14    -0.608240985855E+03   -0.37788E-06   -0.42711E-06  6285   0.159E-02
   1 F= -.60824099E+03 E0= -.60824099E+03  d E =-.350234-150  mag=     3.0000
  in kB      -5.40637    -5.92702    -6.37008     3.03637     0.51528     0.38379
  largest force 595.0 meV/Å
point 6
DAV:  14    -0.608285672687E+03    0.15942E-07   -0.71161E-06  9060   0.195E-02
   1 F= -.60828567E+03 E0= -.60828567E+03  d E =-.826116-133  mag=     3.0000
  in kB      -3.94346    -3.88840    -4.04274     1.03371    -0.12625     0.13826
  largest force 16.2 meV/Å
point 7
DAV:  14    -0.608285761908E+03   -0.29104E-09   -0.12321E-07  4800   0.324E-03
   1 F= -.60828576E+03 E0= -.60828576E+03  d E =-.168623-132  mag=     3.0000
  in kB      -4.03423    -3.97348    -4.05342     0.98464    -0.11261     0.20602
  largest force 9.7 meV/Å
point 8
DAV:  14    -0.608285820802E+03    0.15549E-07   -0.12765E-07  4800   0.314E-03
   1 F= -.60828582E+03 E0= -.60828582E+03  d E =-.686484-132  mag=     3.0000
  in kB      -4.16690    -3.99083    -4.05917     0.89580    -0.08142     0.20314
  largest force 14.3 meV/Å
point 9
DAV:  14    -0.608285835971E+03   -0.21893E-07   -0.76500E-08  4800   0.244E-03
   1 F= -.60828584E+03 E0= -.60828584E+03  d E =-.216480-131  mag=     3.0000
  in kB      -4.11306    -3.98008    -4.05101     0.88596    -0.09594     0.20672
  largest force 8.7 meV/Å
point 10
DAV:  14    -0.608285849325E+03   -0.21711E-07   -0.80012E-08  4800   0.277E-03
   1 F= -.60828585E+03 E0= -.60828585E+03  d E =-.348182-131  mag=     3.0000
  in kB      -4.08988    -3.95445    -4.02321     0.88996    -0.10852     0.19164
  largest force 2.2 meV/Å
point 11
DAV:  14    -0.608285849392E+03   -0.60027E-08   -0.72570E-09  4710   0.849E-04
   1 F= -.60828585E+03 E0= -.60828585E+03  d E =-.387122-131  mag=     3.0000
  in kB      -4.08781    -3.95208    -4.02112     0.88986    -0.10854     0.19173
  largest force 2.2 meV/Å
```

Less the offset, the relaxed stress is 0.003 0.021 -0.025 -0.013 0.002 0.066 GPa, and the opposite strain's -0.011 -0.024 -0.017 0.011 -0.019 -0.089. Half their difference is 0.007 0.023 -0.004 -0.012 0.011 0.078 GPa. Doubled, that is 0.014 0.045 -0.008 -0.024 0.021 0.155 GPa, against the whole strain's 0.014 0.039 -0.002 -0.023 0.028 0.158. The difference has a part of 0.0003 GPa that is common to the three normal stresses, and at most 0.0068 GPa besides. The first is read as noise in the pressure, which any strain would have, and over a normal strain of 1% it is 0.03 GPa in a constant. The second holds noise as well as any curvature, and over the whole strain's smallest component, 1.5%, it is 0.46 GPa.

### The tensor

A least-squares fit of a tensor with the crystal's symmetry to all these stresses has 15 to spare. It leaves at most 0.40 GPa unexplained in a constant, and a standard deviation of 0.18 GPa. With the atoms relaxed it is, in GPa:

```
    63.0     20.2     22.6      3.7      0.1      0.9
    20.2     52.9     23.9      0.9      1.8      2.6
    22.6     23.9     58.9      1.5     -1.7     -0.1
     3.7      0.9      1.5     17.7      1.0     -1.6
     0.1      1.8     -1.7      1.0      9.4      1.8
     0.9      2.6     -0.1     -1.6      1.8     10.5
```

With the atoms clamped it is:

```
   195.9     55.2     52.9      5.5      6.7      3.6
    55.2    199.0     63.4     -3.3      2.9      7.0
    52.9     63.4    200.4      1.6     -8.6     -1.1
     5.5     -3.3      1.6     63.1     -1.3      3.0
     6.7      2.9     -8.6     -1.3     51.0      4.9
     3.6      7.0     -1.1      3.0      4.9     52.8
```

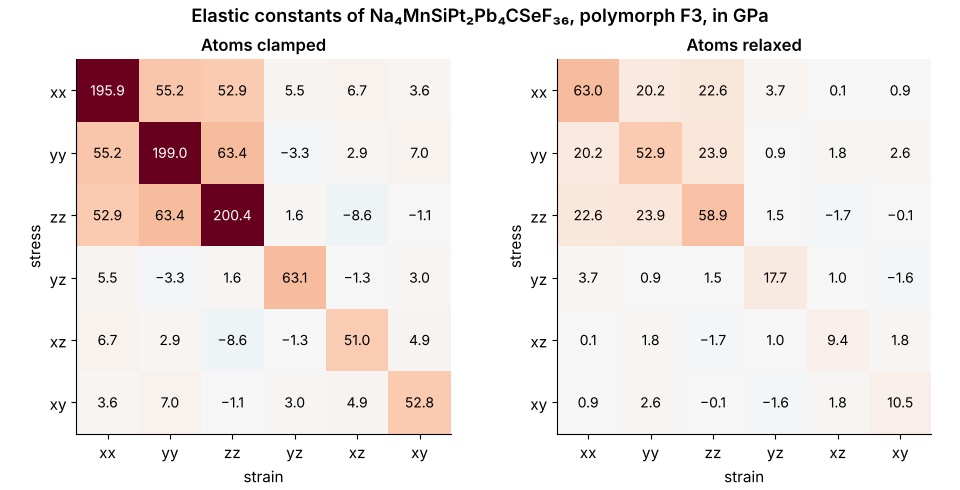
The elastic constants of polymorph F3 in GPa, with the atoms carried along by the strain (left) and after they relax (right). The atoms' own relaxation lowers the six diagonal constants by 68 to 81%.

The error bar of a constant is taken as the root of the summed squares of the fit's scatter, the change with the mesh and the change with the size of the strain, which is √(0.18² + 0.20² + 0.46²) = 0.53 GPa. A constant with an index of 1, 2 or 3 also has the noise in the pressure, which makes √(0.53² + 0.03²) = 0.53 GPa. It covers those alone, as far as the runs here test them. It leaves out the cutoff, the Fourier grids, the limit on forces, the stress left in the unstrained cell, the functional's error and the effect of temperature.

A crystal is mechanically stable if every strain costs energy, which needs all six eigenvalues to be positive in Kelvin's form, where each shear's row and column is multiplied by √2. They are 15.4, 21.7, 33.2, 34.9, 41.3 and 103.4 GPa. It is mechanically stable, since the tensor's least eigenvalue is 15.4 GPa, for a strain in the proportions ε₃ = 0.06, ε₄ = −0.23, ε₅ = 1, ε₆ = −0.75. This tests uniform strains only. The atoms relax within each strained cell's own size and symmetry, so an unstable vibration need not show.

### A polycrystal's moduli

The compliance is the tensor's inverse. In 1/TPa it is:

```
   19.64    -4.92    -5.44    -3.51     0.36    -1.18
   -4.92    25.00    -8.44     0.34    -5.30    -4.74
   -5.44    -8.44    22.68    -0.55     5.44     1.64
   -3.51     0.34    -0.55    58.73    -8.14    10.60
    0.36    -5.30     5.44    -8.14   112.47   -19.33
   -1.18    -4.74     1.64    10.60   -19.33   101.24
```

Voigt's bound gives every grain the same strain. With A = C₁₁ + C₂₂ + C₃₃ = 174.7, B = C₁₂ + C₁₃ + C₂₃ = 66.7 and D = C₄₄ + C₅₅ + C₆₆ = 37.6 GPa, the bulk modulus is (A + 2B)/9 = 34.2 GPa and the shear modulus (A − B + 3D)/15 = 14.7 GPa. Reuss's bound gives every grain the same stress. The same sums of the compliance are A′ = 67.32, B′ = -18.80 and D′ = 272.44 per TPa, so the bulk modulus is 1/(A′ + 2B′) = 33.6 GPa and the shear modulus 15/(4A′ − 4B′ + 3D′) = 12.9 GPa.

Hill's means of the two bounds are K = 33.9 GPa and G = 13.8 GPa. Young's modulus is then 9KG/(3K + G) = 36.5 GPa, and Poisson's ratio (3K − 2G)/(6K + 2G) = 0.321. The universal index of anisotropy comes from the ratios of the bounds, as 5 × 14.729/12.911 + 34.234/33.647 − 6 = 0.72, where an isotropic solid has 0.

Pugh's ratio K/G is 2.46. The larger it is, the more easily the crystal shears for its resistance to compression.

### How it depends on direction

Written with four indices, C_ijkl is the entry of Voigt's matrix, and S_ijkl is that of the compliance above, halved for each of its two pairs of indices that is a shear. Along a unit vector n, Young's modulus is 1/(S_ijkl n_i n_j n_k n_l), and the linear compressibility, by which a pressure shortens that direction, is S_ijkk n_i n_j. The shear modulus and Poisson's ratio also depend on a second direction at right angles, so the table has their ranges. The squares of the three sound speeds are the eigenvalues of C_ijkl n_j n_l over the density. The directions are those of the conventional cell.

| direction | Young's modulus (GPa) | linear compressibility (1/TPa) | shear modulus (GPa) | Poisson's ratio | sound speeds (km/s) |
| --- | --- | --- | --- | --- | --- |
| [1 0 0] | 50.9 | 9.28 | 7.9 to 11.5 | 0.17 to 0.35 | 1.25, 1.51, 3.49 |
| [0 1 0] | 37.6 | 9.94 | 11.8 to 16.7 | 0.10 to 0.53 | 1.60, 1.83, 3.22 |
| [0 0 1] | 34.0 | 8.91 | 10.4 to 16.2 | 0.30 to 0.40 | 1.49, 1.82, 3.27 |
| [1 1 0] | 32.7 | 8.14 | 12.1 to 18.4 | 0.13 to 0.61 | 1.62, 1.90, 3.24 |
| [1 −1 0] | 29.8 | 12.84 | 11.2 to 17.6 | 0.25 to 0.36 | 1.56, 1.89, 3.01 |
| [1 0 1] | 26.1 | 9.25 | 10.8 to 18.6 | 0.24 to 0.52 | 1.51, 1.91, 3.13 |
| [1 0 −1] | 36.4 | 8.68 | 12.2 to 17.1 | 0.13 to 0.55 | 1.64, 1.84, 3.30 |
| [0 1 1] | 37.9 | 7.48 | 11.6 to 16.5 | 0.25 to 0.46 | 1.58, 1.81, 3.34 |
| [0 1 −1] | 45.6 | 11.82 | 7.9 to 15.8 | 0.14 to 0.32 | 1.24, 1.77, 3.28 |
| [1 1 1] | 34.9 | 7.50 | 10.0 to 18.1 | 0.21 to 0.53 | 1.49, 1.88, 3.30 |
| [1 1 −1] | 31.6 | 9.79 | 14.1 to 16.7 | 0.13 to 0.56 | 1.79, 1.82, 3.15 |
| [1 −1 1] | 25.0 | 12.73 | 12.5 to 14.8 | 0.23 to 0.45 | 1.60, 1.79, 2.97 |
| [1 −1 −1] | 44.6 | 8.53 | 10.9 to 16.7 | 0.17 to 0.45 | 1.46, 1.80, 3.40 |

Over all directions, given as Cartesian unit vectors, Young's modulus runs from 22.1 GPa along (0.67, -0.47, 0.57) to 51.0 GPa along (1.00, 0.02, 0.00), and the linear compressibility runs from 7.40 per TPa along (0.54, 0.55, 0.63) to 13.55 per TPa along (-0.44, 0.83, -0.35). The shear modulus runs from 7.8 to 20.7 GPa, and Poisson's ratio from 0.07 to 0.64.

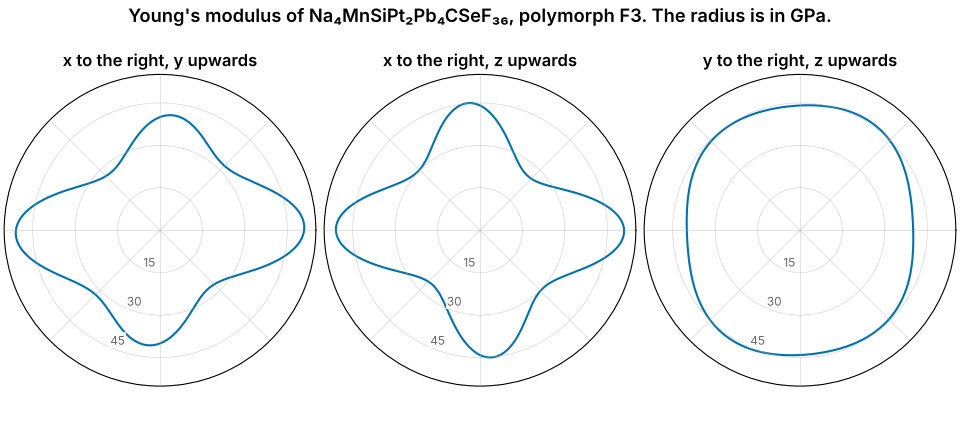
Young's modulus of polymorph F3 along each direction in the three Cartesian planes. An isotropic solid would give three equal circles. Over all directions, in these planes or not, it runs from 22.1 to 51.0 GPa.

### Sound and the Debye temperature

With the standard atomic masses, the cell's 2168.87 u in 695.27 Å³ make a density ρ of 5.180 g/cm³. In a polycrystal the longitudinal speed is √((K + 4G/3)/ρ) = 3.180 km/s and the transverse √(G/ρ) = 1.633 km/s. With these as v_l and v_t, Debye's mean speed is v = [(2/v_t³ + 1/v_l³)/3]^(−1/3) = 1.829 km/s. Averaging the single crystal's own 1/v³ over directions gives 1.814 km/s instead. With 50 atoms in the cell, Debye's wave number is k_D = (6π² N/V)^(1/3) = 1.6209 per Å, and the Debye temperature is ħ k_D v/k_B = 226 K. It governs the lattice's heat capacity at low temperatures, and ignores the optical branches.

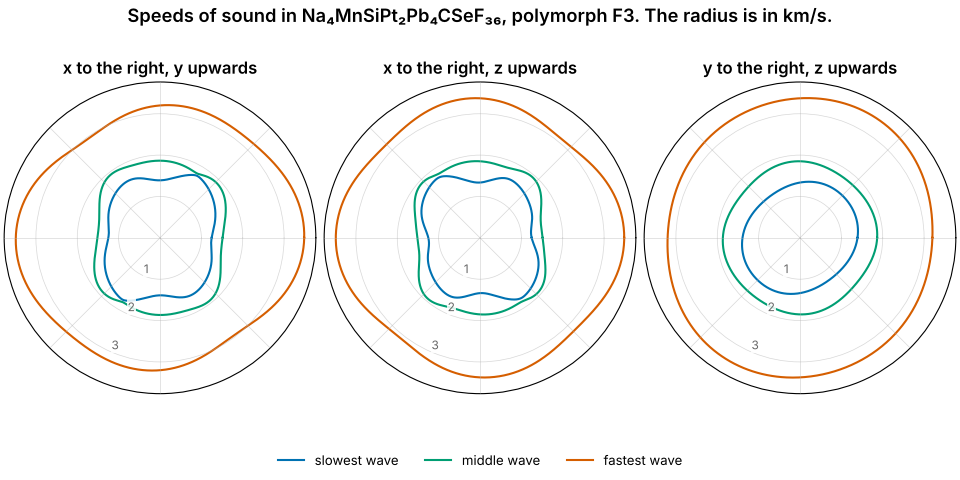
The phase speeds of the three sound waves of polymorph F3 along each direction in the three Cartesian planes. In these planes the slowest falls to 1.24 km/s, and the fastest reaches 3.49 km/s.

For error bars, the working above was repeated on 1,000 tensors. In each, every independent constant was shifted by a Gaussian draw with a standard deviation of 0.53 GPa. The noise in the pressure, 0.03 GPa, was drawn once for all the constants whose indices are both at most 3, and separately for each that has one such index. Half the range that holds the middle 68% of the results gives K = 33.9 ± 0.2 GPa, G = 13.8 ± 0.3 GPa, a Young's modulus of 36.5 ± 0.6 GPa, a Poisson's ratio of 0.321 ± 0.003, a longitudinal speed of 3.18 ± 0.01 km/s, a transverse speed of 1.63 ± 0.02 km/s and a Debye temperature of 226 ± 2 K. These leave out the uncertainty of Hill's mean itself, which the bounds put within ±0.3 GPa for K and ±0.9 GPa for G.

### Films

A film that is held to a substrate has an equal strain e in its plane and no stress on its faces. Its energy per volume is M e², where M is the plane's biaxial modulus, and its strain along the normal is proportional to e. The tensor gives these for the low-index planes:

| plane | biaxial modulus (GPa) | normal strain over e | energy at a misfit of 2% (meV/atom) |
| --- | --- | --- | --- |
| (1 0 0) | 58.9 | -0.84 | 2.0 |
| (0 1 0) | 64.7 | -0.83 | 2.2 |
| (0 0 1) | 58.9 | -0.80 | 2.0 |
| (1 1 0) | 50.3 | -0.98 | 1.7 |
| (1 0 1) | 45.3 | -1.17 | 1.6 |
| (1 0 −1) | 51.2 | -0.94 | 1.8 |
| (1 −1 0) | 51.1 | -1.09 | 1.8 |
| (0 1 1) | 58.1 | -0.79 | 2.0 |
| (0 1 −1) | 71.9 | -0.74 | 2.5 |
| (1 1 1) | 50.5 | -0.90 | 1.8 |
| (1 1 −1) | 47.8 | -1.05 | 1.7 |
| (1 −1 1) | 46.5 | -1.25 | 1.6 |
| (1 −1 −1) | 53.9 | -0.93 | 1.9 |

### How far to trust it

These are the constants of a perfect crystal at 0 K without vibrations. Warming usually softens a crystal, and pores soften a polycrystal much more. No error bar here covers the functional's own error. The cell has no centre of inversion, so a strain may polarise it. These constants are at zero electric field, and the sound speeds leave out the stiffening that such a polarisation would bring.

## Compression and biaxial strain of Na4MnSiPt2Pb4CSeF36, polymorph F3

The elastic constants hold for small strains. These calculations go further, to see how the crystal stiffens under pressure, which of its bonds give way, and what it would cost to hold it to a substrate. They also follow its gap.

This polymorph has several orderings, and the values are for one of them: F3-1, 50 atoms in P1, standing for 84% of the weight at 300 K.

### The set-up

The settings and the unstrained structure are those of the elastic constants: VASP with plane waves up to 600 eV and r²SCAN+rVV10 with a Hubbard U of 2.5 eV on Mn's d shell (fitted to HSE06's moment), in a cell of 50 atoms with a 3×2×2 k-mesh. There is no spin–orbit coupling. The spins are parallel, since no other order had been established for this structure in a cell of this size. Normal stresses first have the finite basis's offset taken off, which the strained cells put at 0.419 GPa, with tension positive, times the unstrained volume over the cell's own. The unstrained cell keeps a stress of -0.001 -0.003 -0.018 0.001 -0.004 -0.005 GPa, with tension positive and in the order xx, yy, zz, yz, xz, xy. All pressures, stresses and energies here are counted from the unstrained cell's. A gap is the least over the k-mesh and the two k-points at which an earlier k-mesh had its band edges, so an edge that moved elsewhere, or to another k-point that was equivalent before the strain, would be missed. That earlier run had no U, so the true gap may be smaller even at rest. The k-points are in the calculated cell's reciprocal vectors. A relaxation starts from a guess in the open learned potential PET-OMat, as far as that stays near the start, and DFT takes it to forces under 10 meV/Å, or 20 after eight points. One that doesn't get there may end by repeating its best geometry. For each point the listings have VASP's last cycle, its energy in eV and its stress, and then the largest force. The stress is in kbar, in the order xx, yy, zz, xy, yz, zx, and is positive in compression, so a tenth of the mean of the first three is a pressure in GPa. The unstrained cell's last point was:

```
DAV:  14    -0.608287190770E+03   -0.10477E-08   -0.86838E-09  4665   0.968E-04
   1 F= -.60828719E+03 E0= -.60828719E+03  d E =-.110119-132  mag=     3.0000
  in kB      -4.18923    -4.16195    -4.01023     0.05434    -0.01339     0.04175
```

The levels, in eV, are:

```
on the mesh  k = 0.3333 0.0000 0.5000  spin 1  highest filled -0.3011  lowest empty 2.1535
on the mesh  k = 0.0000 0.5000 0.5000  spin 1  highest filled -0.3206  lowest empty 2.1434
at an edge   k = 0.5000 -0.3333 0.3333  spin 1  highest filled -0.3059  lowest empty 2.1526
at an edge   k = 0.0000 -0.3333 0.3333  spin 1  highest filled -0.3186  lowest empty 2.1448
at an edge   k = 0.5000 -0.3333 0.3333  spin 2  highest filled -0.3103  lowest empty 2.7272
at an edge   k = 0.0000 -0.3333 0.3333  spin 2  highest filled -0.3165  lowest empty 2.7301
```

The gap is 2.1434 − (-0.3011) = 2.4445 eV.

### Under pressure

At each pressure the cell and the atoms relax to the least enthalpy, E + PV. The cell keeps its atoms and whatever symmetry it has, so a transition that needs a larger or less symmetric one would not show. Space groups are those found within 0.01 Å.

At a target of 1.50 GPa the points were:

```
point 1
DAV:  29    -0.607935663183E+03   -0.37260E-06   -0.16685E-06  5505   0.114E-02
   1 F= -.60793566E+03 E0= -.60793566E+03  d E =-.807609E-48  mag=     3.0000
  in kB       6.18563     6.38854     7.75882     0.07470     0.41246    -0.16133
  largest force 411.3 meV/Å
point 2
DAV:  13    -0.608039816564E+03    0.10056E-05   -0.28621E-06  5625   0.199E-02
   1 F= -.60803982E+03 E0= -.60803982E+03  d E =-.101588E-27  mag=     3.0000
  in kB       7.61276     8.05027     9.42328    -0.04750    -0.09586    -0.21185
  largest force 375.7 meV/Å
point 3
DAV:  14    -0.608083012915E+03   -0.92402E-06   -0.35887E-06  5730   0.152E-02
   1 F= -.60808301E+03 E0= -.60808301E+03  d E =-.398434E-32  mag=     3.0000
  in kB       8.76978     7.63423     9.45049    -0.51890    -0.53118    -1.46987
  largest force 217.5 meV/Å
point 4
DAV:  12    -0.608097061165E+03   -0.23640E-05   -0.58543E-06  7410   0.133E-02
   1 F= -.60809706E+03 E0= -.60809706E+03  d E =-.397537E-25  mag=     3.0000
  in kB       8.36817     7.65100     9.69852     0.53208    -0.43751     0.28555
  largest force 740.9 meV/Å
point 5
DAV:  13    -0.608104507274E+03   -0.90656E-06   -0.39359E-06  6195   0.138E-02
   1 F= -.60810451E+03 E0= -.60810451E+03  d E =-.396558E-23  mag=     3.0000
  in kB      13.68164    15.41048    12.15502     0.88050     0.90550     1.22866
  largest force 621.7 meV/Å
point 6
DAV:  13    -0.608121311603E+03    0.85754E-07   -0.22263E-06  5595   0.194E-02
   1 F= -.60812131E+03 E0= -.60812131E+03  d E =-.103016E-19  mag=     3.0000
  in kB      11.28506    11.22025    11.56586    -0.00292    -0.30989    -0.29549
  largest force 156.8 meV/Å
point 7
DAV:  10    -0.608134403014E+03    0.27327E-06   -0.10172E-05  9045   0.306E-02
   1 F= -.60813440E+03 E0= -.60813440E+03  d E =-.154994E-19  mag=     3.0000
  in kB      10.81168    10.82834    10.86182     0.10613     0.22658    -0.33682
  largest force 82.4 meV/Å
point 8
DAV:  10    -0.608138650893E+03    0.39111E-06   -0.43504E-06  6390   0.183E-02
   1 F= -.60813865E+03 E0= -.60813865E+03  d E =-.975336E-52  mag=     3.0000
  in kB      10.54881    10.58732    10.72144     0.05734     0.10418     0.15327
  largest force 38.7 meV/Å
point 9
DAV:   8    -0.608136971232E+03   -0.72886E-06   -0.94013E-06  8535   0.288E-02
   1 F= -.60813697E+03 E0= -.60813697E+03  d E =-.936538E-51  mag=     3.0000
  in kB      10.60519    10.58827    10.81314     0.05883    -0.00452    -0.05345
  largest force 75.7 meV/Å
point 10
DAV:   8    -0.608139478499E+03    0.17127E-05   -0.56150E-06  6945   0.244E-02
   1 F= -.60813948E+03 E0= -.60813948E+03  d E =-.187427E-51  mag=     3.0000
  in kB      10.37008    10.16897    10.48236     0.12289    -0.10233    -0.02258
  largest force 22.1 meV/Å
point 11
DAV:   9    -0.608136772488E+03   -0.23767E-05   -0.32161E-06  5880   0.138E-02
   1 F= -.60813677E+03 E0= -.60813677E+03  d E =-.135286E-51  mag=     3.0000
  in kB      10.81329    10.90933    10.97069     0.04598     0.00590     0.05704
  largest force 18.9 meV/Å
```

The last point's cell, positions and forces are:

```
  volume of cell :      665.99
      direct lattice vectors                 reciprocal lattice vectors
     7.468265890  0.031171364  0.098314351     0.134641195 -0.050963158 -0.040153408
     3.462566772  9.121577629  0.033365177    -0.000440769  0.109802346 -0.001331511
     2.981513483  0.131183671  9.831021258    -0.001344973  0.000136998  0.102124902

 POSITION                                       TOTAL-FORCE (eV/Angst)
 -----------------------------------------------------------------------------------
      9.56826      4.37232      9.56308        -0.001351     -0.008554      0.010260
     10.97602      8.70167      8.32097        -0.002012      0.002251      0.002865
      6.74517      3.39471      3.58113        -0.002301     -0.007712     -0.010997
      3.16120      1.44758      1.47609         0.003039     -0.002358     -0.003808
      7.64119      5.63006      5.97507         0.001814      0.008364      0.012087
      8.63104      4.21231      8.62477         0.000623     -0.006269     -0.002453
      9.07719      7.62671      4.71679        -0.002250     -0.003761      0.001784
     10.64127      3.69346      9.19928        -0.007398      0.000369      0.004318
      4.90132      8.50135      3.33654         0.000482      0.003443     -0.000929
      9.33394      1.71252      5.72235        -0.000863      0.003726     -0.004380
      4.36418      6.05362      1.25190        -0.006749     -0.003575      0.002611
      5.39322      0.40827      6.55667        -0.001603     -0.001296      0.001113
      3.45815      4.02138      0.41827        -0.002344      0.012249      0.006454
      3.77434      3.85904      2.79135        -0.001655      0.001573      0.000051
      6.86001      6.77043      8.21431         0.000001      0.000080      0.000786
     10.98587      5.63001      7.10155         0.001492     -0.000495      0.000123
      7.64423      1.22970      1.40141        -0.000658      0.000841      0.001570
      5.58185      4.89769      5.12577        -0.001039     -0.001104      0.000651
      5.42404      1.33395      0.21919        -0.002899     -0.004111     -0.003708
      8.53476      8.69736      9.46881         0.002414      0.003698      0.002812
      8.83114      4.24077      4.46228         0.005203     -0.001169     -0.003205
      3.68474      6.33519      3.94613         0.000277     -0.002590      0.000809
      7.14880      3.34222      5.92703         0.001778     -0.010028      0.007911
      6.30736      2.00820      8.50343        -0.001390      0.000495     -0.001180
     10.02268      7.95465      2.43424        -0.002132     -0.003251      0.000504
      3.08960      0.98375      7.91703        -0.002446      0.001704      0.001701
      7.69250      8.18497      1.22765        -0.000253      0.000293     -0.002175
      7.20008      5.74464      3.58311        -0.002180      0.011139     -0.011125
      4.15645      2.88815      6.35145         0.001546      0.004988      0.001492
      6.84142      0.75032      4.10516         0.000498      0.002663      0.002441
      6.14717      3.80731      0.89619         0.006314      0.010996     -0.014010
     11.26232      8.23303      5.80130         0.000569     -0.002043     -0.002646
      9.84732      5.66530      9.67075         0.000911      0.002018      0.008823
      4.04357      1.10165      4.14187         0.000950     -0.004407     -0.002233
      8.85606      3.95133      1.69353         0.004133      0.002858     -0.004512
      6.63540      8.30424      5.80647        -0.002322     -0.008573      0.000222
      9.49051      5.97171      0.29755        -0.000001     -0.000886      0.002349
      5.39288      2.01436      2.46594        -0.003259     -0.000066      0.006157
      7.40004      1.26384      6.60426         0.002805     -0.001109      0.003741
      7.11854      7.90919      3.49158        -0.000081      0.005451      0.001124
      3.42564      4.47872      5.03406        -0.000861      0.002907     -0.002218
      7.18783      4.55569      4.72639        -0.001018     -0.003440      0.004231
     10.72365      8.08576      4.10051         0.002774      0.002376     -0.000673
      2.87200      5.10094      1.64512         0.002032     -0.006558     -0.005076
      6.72651      0.57775      9.75866         0.001184      0.006123     -0.001500
      3.62834      1.03551      6.06093         0.007410     -0.002359     -0.002070
      9.07500      7.16106      7.21303         0.000838      0.000300     -0.001160
      8.88278      1.96195      3.12006        -0.001611     -0.002604     -0.004732
      5.57934      4.84602      7.68278         0.002592     -0.003656     -0.004462
     13.58849      8.62389      9.90555        -0.001000      0.001068      0.000265
 -----------------------------------------------------------------------------------
    total drift:                                0.016373     -0.008522     -0.010726
```

The levels, in eV, are:

```
on the mesh  k = 0.0000 0.0000 0.0000  spin 2  highest filled 0.0624  lowest empty 3.1191
on the mesh  k = 0.0000 0.5000 0.5000  spin 1  highest filled 0.0256  lowest empty 2.5393
at an edge   k = 0.5000 -0.3333 0.3333  spin 1  highest filled 0.0441  lowest empty 2.5444
at an edge   k = 0.0000 -0.3333 0.3333  spin 1  highest filled 0.0318  lowest empty 2.5408
at an edge   k = 0.5000 -0.3333 0.3333  spin 2  highest filled 0.0351  lowest empty 3.1100
at an edge   k = 0.0000 -0.3333 0.3333  spin 2  highest filled 0.0340  lowest empty 3.0928
```

The gap is 2.5393 − 0.0624 = 2.4769 eV.

At a target of 4.00 GPa the points were:

```
point 1
DAV:  24    -0.607429294658E+03   -0.10206E-06   -0.23178E-06  5520   0.140E-02
   1 F= -.60742929E+03 E0= -.60742929E+03  d E =-.164034E-76  mag=     3.0000
  in kB      27.34008    26.59757    28.97412    -0.26543     0.80648    -0.32775
  largest force 258.1 meV/Å
point 2
DAV:  12    -0.607442370808E+03   -0.22668E-05   -0.41254E-06  6120   0.202E-02
   1 F= -.60744237E+03 E0= -.60744237E+03  d E =-.403331E-80  mag=     3.0000
  in kB      31.75591    32.14290    33.27289    -0.22317    -0.01328    -0.16981
  largest force 364.4 meV/Å
point 3
DAV:  14    -0.607458251292E+03   -0.20387E-06   -0.39607E-06  5925   0.189E-02
   1 F= -.60745825E+03 E0= -.60745825E+03  d E =-.597971E-85  mag=     3.0000
  in kB      35.83147    34.77577    35.30318    -1.28421    -0.63058    -1.27245
  largest force 328.8 meV/Å
point 4
DAV:  14    -0.607530695848E+03   -0.63670E-06   -0.24537E-06  5700   0.153E-02
   1 F= -.60753070E+03 E0= -.60753070E+03  d E =-.147395E-72  mag=     3.0000
  in kB      33.64613    30.93882    34.09907    -0.60605    -1.14560    -0.86425
  largest force 344.3 meV/Å
point 5
DAV:  12    -0.607564555532E+03   -0.79452E-06   -0.16363E-06  5550   0.127E-02
   1 F= -.60756456E+03 E0= -.60756456E+03  d E =-.253077E-65  mag=     3.0000
  in kB      36.99500    38.50603    36.96667     0.47507     0.12134     1.26298
  largest force 237.0 meV/Å
point 6
DAV:  11    -0.607590308474E+03   -0.16199E-05   -0.94451E-06  8490   0.175E-02
   1 F= -.60759031E+03 E0= -.60759031E+03  d E =-.675606E-69  mag=     3.0000
  in kB      35.69984    36.51603    35.68106    -0.10403     0.01372    -0.09600
  largest force 115.4 meV/Å
point 7
DAV:  11    -0.607594604620E+03   -0.12345E-05   -0.29072E-06  5940   0.138E-02
   1 F= -.60759460E+03 E0= -.60759460E+03  d E =-.198741E-68  mag=     3.0000
  in kB      34.72010    33.65559    35.81706    -0.28054    -0.32543    -0.50594
  largest force 207.2 meV/Å
point 8
DAV:  11    -0.607589023781E+03   -0.24535E-06   -0.15730E-06  5565   0.115E-02
   1 F= -.60758902E+03 E0= -.60758902E+03  d E =-.444748E-71  mag=     3.0000
  in kB      34.97597    35.18645    35.33521    -0.04404    -0.06622     0.04607
  largest force 51.1 meV/Å
point 9
DAV:   9    -0.607587393204E+03    0.15173E-06   -0.24615E-05 12225   0.333E-02
   1 F= -.60758739E+03 E0= -.60758739E+03  d E =-.121594E-72  mag=     3.0000
  in kB      35.44135    35.06164    35.49019     0.01859    -0.01306    -0.01281
  largest force 72.7 meV/Å
point 10
DAV:   9    -0.607592933797E+03    0.18668E-06   -0.52753E-06  6660   0.130E-02
   1 F= -.60759293E+03 E0= -.60759293E+03  d E =-.714846E-71  mag=     3.0000
  in kB      35.41053    35.42506    35.87773     0.02475    -0.11179    -0.09796
  largest force 52.6 meV/Å
point 11
DAV:   9    -0.607594634739E+03    0.16919E-05   -0.11856E-05  9525   0.234E-02
   1 F= -.60759463E+03 E0= -.60759463E+03  d E =-.227304E-69  mag=     3.0000
  in kB      35.40529    35.74360    35.72696     0.02063     0.03181     0.14824
  largest force 59.6 meV/Å
point 12
DAV:   8    -0.607596756808E+03    0.21306E-05   -0.31496E-06  5835   0.165E-02
   1 F= -.60759676E+03 E0= -.60759676E+03  d E =-.545843E-70  mag=     3.0000
  in kB      35.29926    35.30773    35.48088     0.09023    -0.01218     0.02014
  largest force 6.6 meV/Å
```

The last point's cell, positions and forces are:

```
  volume of cell :      633.86
      direct lattice vectors                 reciprocal lattice vectors
     7.346096542  0.058950904  0.114055151     0.137183711 -0.052343765 -0.041024678
     3.440818123  8.974581499  0.055108670    -0.000873652  0.111769970 -0.001499357
     2.956199510  0.153095230  9.689992891    -0.001609739 -0.000019548  0.103690654

 POSITION                                       TOTAL-FORCE (eV/Angst)
 -----------------------------------------------------------------------------------
      9.45552      4.34231      9.47092        -0.000077      0.002052      0.001032
     10.89926      8.59212      8.20219        -0.000625      0.000036      0.000171
      6.62365      3.35838      3.51941        -0.000435     -0.001633     -0.001135
      3.09472      1.46790      1.43934         0.000041      0.001321      0.000069
      7.50098      5.63472      5.86228         0.000878      0.002248      0.002744
      8.52539      4.19992      8.51876        -0.002634     -0.000029     -0.001256
      8.96135      7.49670      4.72578         0.002400     -0.000807     -0.001979
     10.51551      3.64510      9.11135        -0.000288     -0.002182      0.000742
      4.87200      8.33298      3.26104        -0.000127      0.000662      0.000795
      9.25571      1.87462      5.72309        -0.000857      0.000077     -0.000504
      4.31836      5.99577      1.25840         0.002510      0.001103     -0.000342
      5.37105      0.37367      6.49182        -0.001837     -0.000945     -0.000581
      3.43970      3.96046      0.42047         0.001446     -0.002039     -0.001162
      3.74250      3.76523      2.77821         0.000752      0.000003     -0.000047
      6.78397      6.68193      8.14527        -0.000525      0.000297      0.000063
     10.81261      5.49345      7.04305        -0.000170     -0.000559      0.000333
      7.46105      1.26021      1.44268        -0.000815     -0.000576      0.000412
      5.46682      4.85797      5.05183        -0.003920     -0.000081      0.000008
      5.33449      1.41749      0.12751        -0.000856     -0.000005     -0.001221
      8.45006      8.54878      9.39586        -0.000220     -0.000446      0.001254
      8.70028      4.27510      4.34610         0.002077     -0.000555      0.000723
      3.64982      6.17901      3.88251         0.000558      0.006589      0.000298
      7.07859      3.34070      5.84427         0.001699     -0.001508      0.002124
      6.17640      2.04953      8.33748        -0.000773     -0.000535      0.000255
      9.82734      7.86164      2.45796         0.002836      0.001452      0.004482
      3.12145      1.04330      7.86251        -0.000074     -0.000464     -0.000360
      7.63937      8.08498      1.21828         0.000679      0.001473     -0.000056
      7.03048      5.70998      3.45918        -0.000628      0.002201     -0.000502
      4.25294      2.87244      6.30185        -0.001533     -0.002329     -0.001962
      6.74896      0.76705      4.13307         0.001222     -0.006318     -0.001083
      6.04343      3.76930      0.93894        -0.000135     -0.000167     -0.000339
     11.19100      8.06838      5.76796        -0.003273     -0.001392     -0.005108
      9.75084      5.63126      9.58644         0.001519      0.000183      0.001776
      4.02215      1.10274      4.08112        -0.000571     -0.000458     -0.001220
      8.70772      3.89889      1.67599        -0.001206     -0.000976     -0.000156
      6.52419      8.21338      5.76723        -0.000763      0.001577      0.000055
      9.32388      5.91737      0.33259        -0.000418      0.000700     -0.000076
      5.33126      1.96264      2.40195         0.000579     -0.000009      0.000383
      7.33856      1.26507      6.49716         0.002466     -0.000185      0.001053
      7.07822      7.84658      3.46019        -0.001409      0.000440      0.000593
      3.35571      4.34579      4.98982         0.001133      0.000951      0.001002
      7.05719      4.55010      4.62929         0.001482     -0.000814      0.000151
     10.59463      7.95472      4.09275        -0.002053     -0.001565      0.001226
      2.83584      5.02262      1.65421        -0.001435      0.002785      0.001269
      6.63766      0.62780      9.58829         0.000187      0.000046      0.000209
      3.63402      1.05850      6.00695        -0.000873     -0.001101     -0.002657
      8.98004      7.01906      7.19334         0.001053     -0.002466      0.000275
      8.74599      1.95752      3.12703        -0.000511      0.001637      0.001665
      5.54294      4.71749      7.60068         0.002139      0.002132     -0.002489
     13.38721      8.51315      9.80102         0.001386      0.000182     -0.000926
 -----------------------------------------------------------------------------------
    total drift:                               -0.005382     -0.016023     -0.002251
```

The levels, in eV, are:

```
on the mesh  k = 0.0000 0.0000 0.0000  spin 2  highest filled 0.5224  lowest empty 3.5304
on the mesh  k = 0.0000 0.5000 0.5000  spin 1  highest filled 0.4599  lowest empty 2.9856
at an edge   k = 0.5000 -0.3333 0.3333  spin 1  highest filled 0.4837  lowest empty 2.9893
at an edge   k = 0.0000 -0.3333 0.3333  spin 1  highest filled 0.4724  lowest empty 2.9879
at an edge   k = 0.5000 -0.3333 0.3333  spin 2  highest filled 0.4708  lowest empty 3.5228
at an edge   k = 0.0000 -0.3333 0.3333  spin 2  highest filled 0.4700  lowest empty 3.4987
```

The gap is 2.9856 − 0.5224 = 2.4632 eV.

At a target of 7.00 GPa the points were:

```
point 1
DAV:  23    -0.606845063371E+03   -0.70220E-06   -0.22012E-06  5520   0.188E-02
   1 F= -.60684506E+03 E0= -.60684506E+03  d E =-.504550E-11  mag=     3.0000
  in kB      53.67034    50.26846    53.79348     1.18371     1.52469    -0.11127
  largest force 591.6 meV/Å
point 2
DAV:  15    -0.606561341835E+03   -0.56037E-06   -0.20941E-06  5580   0.146E-02
   1 F= -.60656134E+03 E0= -.60656134E+03  d E =-.389949E-11  mag=     3.0000
  in kB      62.74249    62.73999    63.30138    -0.12957     0.47790     0.42832
  largest force 302.2 meV/Å
point 3
DAV:  15    -0.606372577530E+03    0.30454E-06   -0.24862E-06  5475   0.202E-02
   1 F= -.60637258E+03 E0= -.60637258E+03  d E =-.455289E-15  mag=     3.0000
  in kB      69.06629    68.94699    69.52246    -0.71465    -0.39641     0.62812
  largest force 238.1 meV/Å
point 4
DAV:  13    -0.606522484552E+03   -0.62581E-06   -0.29043E-06  5790   0.142E-02
   1 F= -.60652248E+03 E0= -.60652248E+03  d E =-.872718E-11  mag=     3.0000
  in kB      65.28124    65.15527    65.63477    -0.18686    -0.15061     0.38929
  largest force 46.2 meV/Å
point 5
DAV:  11    -0.606529840556E+03   -0.31557E-06   -0.24223E-06  5730   0.110E-02
   1 F= -.60652984E+03 E0= -.60652984E+03  d E =-.107369E-10  mag=     3.0000
  in kB      64.84789    64.78780    64.67281    -0.35369    -0.42936     0.24646
  largest force 51.7 meV/Å
point 6
DAV:  10    -0.606534376067E+03   -0.71086E-06   -0.42511E-06  6090   0.245E-02
   1 F= -.60653438E+03 E0= -.60653438E+03  d E =-.398819E-12  mag=     3.0000
  in kB      65.79152    66.02741    65.53444    -0.15122    -0.37145    -0.06794
  largest force 102.2 meV/Å
point 7
DAV:  10    -0.606564191495E+03   -0.72259E-06   -0.18135E-06  5520   0.173E-02
   1 F= -.60656419E+03 E0= -.60656419E+03  d E =-.167653E-11  mag=     3.0000
  in kB      65.87075    66.05807    65.69713    -0.23196    -0.28651    -0.20996
  largest force 76.1 meV/Å
point 8
DAV:  10    -0.606593820603E+03    0.61592E-06   -0.26899E-06  5805   0.199E-02
   1 F= -.60659382E+03 E0= -.60659382E+03  d E =-.117582E-10  mag=     3.0000
  in kB      64.84586    65.15628    65.23526     0.08662     0.01841    -0.06205
  largest force 74.7 meV/Å
point 9
DAV:  10    -0.606598230479E+03   -0.10571E-05   -0.83491E-06  7710   0.163E-02
   1 F= -.60659823E+03 E0= -.60659823E+03  d E =-.257935-148  mag=     3.0000
  in kB      64.58854    64.56405    64.79381    -0.05430     0.12818     0.04325
  largest force 48.1 meV/Å
point 10
DAV:  10    -0.606588105529E+03   -0.11271E-05   -0.29016E-06  6345   0.194E-02
   1 F= -.60658811E+03 E0= -.60658811E+03  d E =-.127602E-11  mag=     3.0000
  in kB      65.01121    65.03440    64.92462     0.01771    -0.18631    -0.14334
  largest force 78.6 meV/Å
point 11
DAV:   9    -0.606583359873E+03   -0.15951E-05   -0.40025E-06  6330   0.146E-02
   1 F= -.60658336E+03 E0= -.60658336E+03  d E =-.146509E-11  mag=     3.0000
  in kB      65.33230    65.29859    65.56284     0.03802    -0.04856     0.01063
  largest force 13.7 meV/Å
```

The last point's cell, positions and forces are:

```
  volume of cell :      604.15
      direct lattice vectors                 reciprocal lattice vectors
     7.242239966  0.110389518  0.126153606     0.139631214 -0.054111664 -0.041769698
     3.457052232  8.845069874  0.097940694    -0.001699496  0.113743332 -0.001965192
     2.934595382  0.208668405  9.539684023    -0.001829047 -0.000452187  0.105397817

 POSITION                                       TOTAL-FORCE (eV/Angst)
 -----------------------------------------------------------------------------------
      9.37574      4.35684      9.36898         0.005676     -0.001707     -0.005484
     10.88255      8.51107      8.11241         0.001179     -0.001996     -0.001003
      6.54293      3.35875      3.46968        -0.003063     -0.003286     -0.001669
      3.05064      1.44946      1.43557        -0.000026      0.001315      0.000595
      7.36704      5.71971      5.72867         0.004879      0.007077      0.002236
      8.45548      4.22291      8.40185        -0.000967     -0.002110     -0.000061
      8.85255      7.46359      4.71439         0.001087      0.000068      0.002248
     10.43113      3.65604      9.01573        -0.006936      0.007691      0.005913
      4.85814      8.18831      3.21625        -0.002012     -0.001488      0.000862
      9.22120      2.11667      5.74283        -0.000438      0.001178      0.002113
      4.29486      5.93654      1.27244        -0.003796      0.005308     -0.000340
      5.36937      0.38862      6.42273        -0.000280     -0.001926      0.000463
      3.43334      3.89605      0.43313         0.007502      0.000086     -0.007027
      3.71727      3.69290      2.77301         0.000442     -0.001241     -0.001066
      6.76109      6.64634      8.06852         0.000388      0.001215     -0.002604
     10.67721      5.39085      6.97924        -0.001511      0.000977      0.000357
      7.38517      1.31719      1.45088        -0.004216     -0.000607      0.002991
      5.37529      4.86109      4.96466        -0.011250      0.007570      0.001639
      5.26983      1.44997      0.11244        -0.001156     -0.001249     -0.000818
      8.42908      8.43741      9.30626         0.002434      0.002252     -0.001300
      8.60065      4.37692      4.23265         0.007418     -0.005259      0.000564
      3.58054      6.05854      3.82609        -0.001309      0.002028      0.005110
      7.05857      3.41236      5.76910         0.000596     -0.005846      0.003234
      6.12883      2.10809      8.19678         0.003203     -0.000944      0.000602
      9.68094      7.86626      2.47596         0.002109     -0.007704     -0.001623
      3.19705      1.16491      7.81746        -0.001092      0.000734     -0.000474
      7.57037      7.93112      1.24846        -0.004237      0.003798     -0.002075
      6.88004      5.70978      3.31638         0.001949      0.002979     -0.003252
      4.42361      2.87455      6.19767        -0.000379     -0.002294     -0.000883
      6.67161      0.83610      4.14156        -0.000723     -0.004922     -0.006666
      5.96670      3.73126      0.97709         0.003052     -0.009236      0.008234
     11.11882      7.93876      5.74371         0.000391      0.003221      0.001696
      9.67246      5.64328      9.49973        -0.004683      0.002874     -0.003609
      3.99704      1.13057      4.02350         0.000416      0.000658      0.000343
      8.59175      3.87923      1.66506        -0.002850     -0.004284      0.000337
      6.40877      8.20883      5.78161         0.001417      0.002240     -0.000328
      9.20408      5.89238      0.34597        -0.001265      0.004882      0.000138
      5.28883      1.94645      2.36622        -0.000426     -0.001707     -0.000315
      7.31572      1.32194      6.40152         0.007130     -0.003489     -0.004804
      7.03355      7.81239      3.46296        -0.002420      0.002528      0.002465
      3.30400      4.22264      4.95153         0.001166     -0.002336     -0.001426
      6.95572      4.59826      4.52805         0.002819     -0.001327     -0.001588
     10.48768      7.89004      4.08578         0.003589     -0.002500      0.000963
      2.81089      4.95620      1.65969        -0.000924      0.001505      0.008357
      6.57492      0.67430      9.43715        -0.003384     -0.000636     -0.002398
      3.65710      1.12705      5.95648        -0.001251      0.003695     -0.001815
      8.93151      6.93249      7.14462         0.001372     -0.000961      0.001086
      8.64695      1.99380      3.14471        -0.000650      0.003909      0.004350
      5.54537      4.68196      7.51389         0.001661     -0.000882      0.000017
     13.28503      8.49331      9.70162        -0.000625      0.000146     -0.004288
 -----------------------------------------------------------------------------------
    total drift:                               -0.011074      0.014904      0.003397
```

The levels, in eV, are:

```
on the mesh  k = 0.0000 0.0000 0.0000  spin 2  highest filled 1.0419  lowest empty 3.9407
on the mesh  k = 0.0000 0.5000 0.5000  spin 1  highest filled 0.9619  lowest empty 3.4356
at an edge   k = 0.5000 -0.3333 0.3333  spin 1  highest filled 0.9715  lowest empty 3.4406
at an edge   k = 0.0000 -0.3333 0.3333  spin 1  highest filled 0.9808  lowest empty 3.4385
at an edge   k = 0.5000 -0.3333 0.3333  spin 2  highest filled 0.9622  lowest empty 3.9306
at an edge   k = 0.0000 -0.3333 0.3333  spin 2  highest filled 0.9683  lowest empty 3.9089
```

The gap is 3.4356 − 1.0419 = 2.3937 eV.

Together, the points are:

| pressure (GPa) | volume (Å³/atom) | energy (meV/atom) | a, b, c (Å) | space group | gap (eV) | cell's moment (μB) | largest atom's moment (μB) | C–F (Å) | Mn–F (Å) | Na–F (Å) | Pb–F (Å) | Pt–F (Å) | Se–F (Å) | Si–F (Å) |
| --- | --- | --- | --- | --- | --- | --- | --- | --- | --- | --- | --- | --- | --- | --- |
| 0.000 | 13.905 | 0.00 | 7.5864, 9.9068, 10.2960 | P1 | 2.445 | 3.00 | 2.50 | 1.3258 | 1.8133 | 2.3228 | 2.5446 | 1.9445 | 1.8483 | 1.6946 |
| 1.520 | 13.320 | 3.01 | 7.4690, 9.7567, 10.2740 | P1 | 2.477 | 3.00 | 2.49 | 1.3254 | 1.8098 | 2.3148 | 2.5365 | 1.9406 | 1.8477 | 1.6899 |
| 3.989 | 12.677 | 13.81 | 7.3472, 9.6117, 10.1321 | P1 | 2.463 | 3.00 | 2.48 | 1.3245 | 1.8048 | 2.2882 | 2.5207 | 1.9355 | 1.8460 | 1.6854 |
| 7.015 | 12.083 | 34.08 | 7.2442, 9.4972, 9.9830 | P1 | 2.394 | 3.00 | 2.46 | 1.3234 | 1.7987 | 2.2657 | 2.5009 | 1.9301 | 1.8441 | 1.6812 |

By 7.02 GPa the crystal's lengths have changed by -4.57% on average, and its mean bond lengths by -0.18% for C–F, -0.81% for Mn–F, -2.46% for Na–F, -1.72% for Pb–F, -0.74% for Pt–F, -0.23% for Se–F and -0.79% for Si–F. The columns of bonds follow the same pairs of atoms at every pressure, those that at rest are within 1.2 times an atom's nearest distance and under 1 Å longer than the sum of the covalent radii, or else under 1.1 times that sum, counting only a cation's distances to anions. No kind of bond shortens nearly as much as the cell, so the volume is lost largely by bending or from the spaces between the polyhedra.

The Birch–Murnaghan equation of third order is P = (3K/2)(x⁷ − x⁵)[1 + (3/4)(K′ − 4)(x² − 1)], with x = (V₀/V)^(1/3). With V₀ held at 13.905 Å³/atom, a fit to 4 points gives K = 31.4 ± 1.1 GPa and K′ = 6.72 ± 0.65, where the error bars are the standard errors of the fit. It returns the pressures 0.000 1.562 3.954 7.026 GPa, and misses none by more than 0.042. A single crystal under pressure has the same stress everywhere, so K should equal Reuss's bound from the elastic tensor, which is 33.6 GPa.

The parabola through the three points nearest to zero pressure gives the gap a slope of +31.5 ± 9.7 meV/GPa. Against the logarithm of the volume the slope, which is the gap's deformation potential, is -1.23 ± 0.04 eV. The error bar is the largest change as further points join the fit.

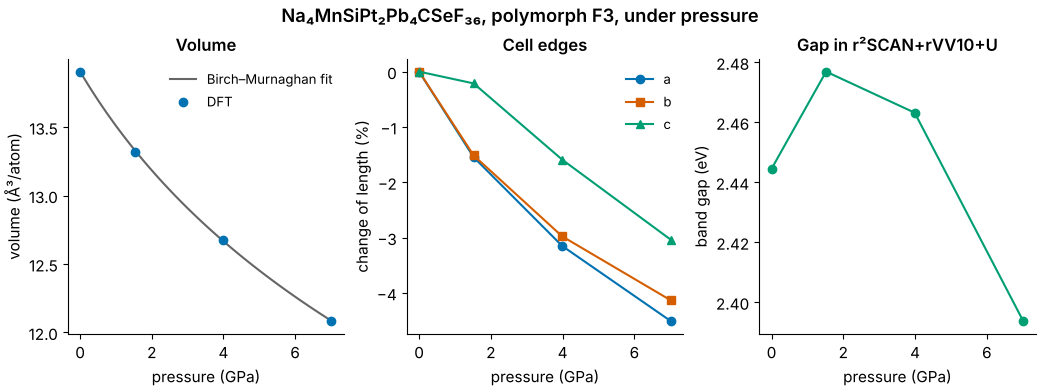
The volume of polymorph F3 against pressure (left), and the change in its cell's edges (middle) and its gap in DFT (right). That is the conventional P1 cell of these runs, whose a, b and c at rest are 7.59, 9.91 and 10.30 Å. At 7.02 GPa the volume is 13.1% smaller than at rest.

### As a strained film

The (0 0 1) planes are the lattice's most widely spaced, with the normal (0.00, 0.00, 1.00), and are the one orientation tried for a film. That plane is stretched or squeezed equally in all directions, as a substrate would hold it, with a positive misfit for a stretch, while the atoms, the thickness and the tilt of the cell's third axis relax. The cell is bulk crystal, with no surface or interface.

At a misfit of -2.0% the points were:

```
point 1
DAV:  29    -0.607821637583E+03    0.11778E-05   -0.42983E-06  6450   0.114E-02
   1 F= -.60782164E+03 E0= -.60782164E+03  d E =-.149197E-29  mag=     3.0000
  in kB      51.60114    51.91289    21.40386     2.40380     0.57765     2.21314
  largest force 1397.0 meV/Å
point 2
DAV:  12    -0.608162749455E+03   -0.16070E-05   -0.16898E-05 10065   0.355E-02
   1 F= -.60816275E+03 E0= -.60816275E+03  d E =-.284822E-48  mag=     3.0000
  in kB      15.33355    13.14852    -0.24724     1.22068     0.08006     0.38341
  largest force 155.3 meV/Å
point 3
DAV:  12    -0.608167227206E+03    0.98687E-06   -0.38142E-06  6060   0.226E-02
   1 F= -.60816723E+03 E0= -.60816723E+03  d E =-.150655E-38  mag=     3.0000
  in kB      10.48010     8.10762    -4.09316     0.59343     0.12765    -0.10456
  largest force 63.4 meV/Å
point 4
DAV:  12    -0.608175374419E+03   -0.16457E-05   -0.20965E-06  5565   0.184E-02
   1 F= -.60817537E+03 E0= -.60817537E+03  d E =-.419494E-35  mag=     3.0000
  in kB       8.68384     5.78103    -5.79358     0.83556    -0.01038     0.19693
  largest force 93.1 meV/Å
point 5
DAV:  11    -0.608176783096E+03   -0.79461E-06   -0.30794E-06  6435   0.142E-02
   1 F= -.60817678E+03 E0= -.60817678E+03  d E =-.130677E-34  mag=     3.0000
  in kB       9.19707     7.29746    -4.61837     0.99030     0.03710     0.11553
  largest force 34.9 meV/Å
point 6
DAV:  10    -0.608179432875E+03   -0.47732E-06   -0.19358E-05 11070   0.205E-02
   1 F= -.60817943E+03 E0= -.60817943E+03  d E =-.579072E-36  mag=     3.0000
  in kB      10.08936     7.76348    -3.85555     0.82794     0.00100     0.10944
  largest force 15.4 meV/Å
point 7
DAV:  10    -0.608179922836E+03    0.73573E-06   -0.37756E-06  5835   0.183E-02
   1 F= -.60817992E+03 E0= -.60817992E+03  d E =-.821966E-35  mag=     3.0000
  in kB       9.45714     7.13033    -4.25230     0.83994    -0.00871     0.05578
  largest force 28.0 meV/Å
point 8
DAV:   9    -0.608180626519E+03    0.20408E-05   -0.23484E-05 11670   0.244E-02
   1 F= -.60818063E+03 E0= -.60818063E+03  d E =-.599200E-35  mag=     3.0000
  in kB       9.25676     7.09293    -4.27098     0.86677     0.01585     0.09359
  largest force 25.5 meV/Å
point 9
DAV:  11    -0.608180209201E+03   -0.57342E-07   -0.10727E-06  5505   0.926E-03
   1 F= -.60818021E+03 E0= -.60818021E+03  d E =-.140434E-35  mag=     3.0000
  in kB       9.12618     7.13730    -4.15207     0.86634     0.03667     0.13927
  largest force 28.2 meV/Å
point 10
DAV:  10    -0.608180986746E+03   -0.10554E-05   -0.71133E-06  6870   0.151E-02
   1 F= -.60818099E+03 E0= -.60818099E+03  d E =-.141991E-34  mag=     3.0000
  in kB       9.48854     7.50022    -4.02890     0.84770    -0.02908     0.12889
  largest force 7.5 meV/Å
```

The last point's cell, positions and forces are:

```
  volume of cell :      679.07
      direct lattice vectors                 reciprocal lattice vectors
     7.434647853 -0.001661425  0.037695305     0.134686838 -0.050367503 -0.038012435
     3.407035428  9.091249243  0.025762770     0.000032394  0.109988112 -0.001541291
     2.891867777  0.140133798 10.060874392    -0.000504717 -0.000092932  0.099541308

 POSITION                                       TOTAL-FORCE (eV/Angst)
 -----------------------------------------------------------------------------------
      9.41353      4.31610      9.70467        -0.001125      0.000753      0.002175
     10.86921      8.64884      8.54629         0.001205      0.000226     -0.000802
      6.61145      3.40910      3.65486         0.000545     -0.002063     -0.003593
      3.19491      1.29773      1.57248        -0.000188     -0.000908      0.001795
      7.60356      5.52362      6.12760         0.001740      0.002769      0.001867
      8.46998      4.08520      8.78912        -0.000305     -0.000555      0.000345
      8.93759      7.65239      4.69406        -0.002088      0.000029     -0.000831
     10.50984      3.66988      9.34608         0.000349     -0.000384      0.000577
      4.82237      8.53027      3.43762         0.000460     -0.000203     -0.000863
      9.18531      1.58840      5.69847        -0.000907      0.000195      0.002346
      4.32430      6.01784      1.24921         0.001175      0.000237      0.000698
      5.32049      0.50892      6.68989         0.001261     -0.000791      0.000461
      3.37215      3.96859      0.48543         0.000054      0.001632     -0.003046
      3.64945      3.87609      2.87064         0.000888     -0.000199     -0.001214
      6.77087      6.73128      8.33442         0.000882     -0.000210      0.000557
     10.89389      5.65619      7.19174         0.000350     -0.000667      0.000742
      7.89059      1.14231      1.19034         0.000272     -0.000388     -0.000053
      5.49871      4.88219      5.28953        -0.000264      0.000705     -0.000945
      5.46386      1.18191      0.42313         0.000685     -0.000641      0.001295
      8.43968      8.64482      9.55862         0.000131      0.000624     -0.000672
      8.72048      4.16160      4.53985         0.001688     -0.000529     -0.001453
      3.59938      6.37424      4.05120         0.000216     -0.001873     -0.000506
      7.02615      3.25710      6.00494         0.001132     -0.002454      0.001342
      6.35820      1.97092      8.80789         0.000371      0.000794      0.000941
      9.97347      7.90525      2.38883        -0.001879      0.000234      0.000124
      2.92899      0.92649      8.01306        -0.000674      0.000774      0.001265
      7.54342      7.98665      1.22922         0.000600     -0.004436      0.000904
      7.10864      5.74058      3.75332        -0.000669      0.003395     -0.002612
      3.93995      2.91141      6.49474         0.000138      0.002635      0.002240
      6.74098      0.77484      3.97470        -0.001287     -0.000264     -0.000322
      6.11546      3.75763      0.82742         0.001178      0.001561      0.000653
     11.06328      8.29219      5.81399        -0.001613      0.000456     -0.000114
      9.64367      5.62042      9.76413        -0.000444     -0.001553     -0.000000
      3.96506      1.14926      4.26212        -0.000031     -0.000278      0.000234
      8.71554      3.99000      1.68876        -0.001097     -0.001933     -0.002018
      6.58535      8.24953      5.88877        -0.000476     -0.002189     -0.000987
      9.43795      5.90844      0.20216        -0.001258      0.001667     -0.000137
      5.19381      2.10415      2.58037         0.000636      0.000332     -0.002065
      7.38665      1.26763      6.87565         0.000970     -0.000948      0.000334
      6.99469      7.89275      3.50890        -0.001699      0.005310     -0.000798
      3.33483      4.53504      5.14855         0.000732     -0.000797     -0.001415
      7.09253      4.50376      4.84491        -0.001011     -0.000792      0.002340
     10.58761      8.09024      4.08701         0.002372      0.000487      0.002360
      2.79780      5.11671      1.65163         0.003726     -0.002843      0.004765
      6.67527      0.49155     10.03930        -0.002651      0.005712     -0.004036
      3.52365      1.03639      6.16815         0.003958     -0.002229     -0.004691
      8.95432      7.19670      7.25130        -0.002211     -0.000991     -0.000502
      8.81131      1.95066      3.07552        -0.000693     -0.000135      0.002552
      5.48278      4.84066      7.83332        -0.001652      0.000791      0.000196
      6.06650      8.56440     10.01322        -0.003490     -0.000065      0.000565
 -----------------------------------------------------------------------------------
    total drift:                               -0.008548      0.016651     -0.008534
```

The levels, in eV, are:

```
on the mesh  k = 0.0000 0.0000 0.5000  spin 2  highest filled -0.1069  lowest empty 2.8630
on the mesh  k = 0.0000 0.5000 0.5000  spin 1  highest filled -0.1426  lowest empty 2.3928
at an edge   k = 0.5000 -0.3333 0.3333  spin 1  highest filled -0.1235  lowest empty 2.3996
at an edge   k = 0.0000 -0.3333 0.3333  spin 1  highest filled -0.1364  lowest empty 2.3942
at an edge   k = 0.5000 -0.3333 0.3333  spin 2  highest filled -0.1298  lowest empty 2.8551
at an edge   k = 0.0000 -0.3333 0.3333  spin 2  highest filled -0.1342  lowest empty 2.8590
```

The gap is 2.3928 − (-0.1069) = 2.4997 eV.

At a misfit of +2.0% the points were:

```
point 1
DAV:  32    -0.607877428316E+03   -0.83469E-06   -0.30691E-06  6600   0.171E-02
   1 F= -.60787743E+03 E0= -.60787743E+03  d E =-.152784-102  mag=     2.9998
  in kB     -48.75979   -49.49898   -24.81079    -1.73148    -0.49709    -1.59652
  largest force 1183.3 meV/Å
point 2
DAV:  13    -0.608178431541E+03   -0.27107E-06   -0.45616E-06  6615   0.152E-02
   1 F= -.60817843E+03 E0= -.60817843E+03  d E =-.403877E-64  mag=     3.0000
  in kB     -16.54544   -14.80432    -5.03999    -0.09761    -0.13031     0.12113
  largest force 60.3 meV/Å
point 3
DAV:  11    -0.608186361353E+03    0.61214E-06   -0.12903E-05 10275   0.244E-02
   1 F= -.60818636E+03 E0= -.60818636E+03  d E =-.174701E-60  mag=     3.0000
  in kB     -16.82948   -14.84087    -4.36351    -0.50649     0.25803     0.19588
  largest force 70.8 meV/Å
point 4
DAV:  10    -0.608187230821E+03   -0.23759E-05   -0.17622E-05 12165   0.197E-02
   1 F= -.60818723E+03 E0= -.60818723E+03  d E =-.470762E-60  mag=     3.0000
  in kB     -16.68015   -14.68537    -4.00853    -0.24138    -0.18541    -0.03321
  largest force 104.3 meV/Å
point 5
DAV:   9    -0.608189423377E+03   -0.21999E-05   -0.15147E-05 10740   0.204E-02
   1 F= -.60818942E+03 E0= -.60818942E+03  d E =-.101954E-54  mag=     3.0000
  in kB     -16.28972   -14.11537    -3.64946    -0.28226    -0.05819     0.05541
  largest force 22.3 meV/Å
point 6
DAV:   9    -0.608190577637E+03   -0.23561E-05   -0.20278E-05 11730   0.286E-02
   1 F= -.60819058E+03 E0= -.60819058E+03  d E =-.147844E-50  mag=     3.0000
  in kB     -16.01325   -13.94993    -4.19929    -0.37261     0.10121     0.16174
  largest force 35.8 meV/Å
point 7
DAV:  13    -0.608186880736E+03   -0.19907E-05   -0.76872E-06  8610   0.148E-02
   1 F= -.60818688E+03 E0= -.60818688E+03  d E =-.847929E-46  mag=     3.0000
  in kB     -15.67930   -14.46613    -5.73339    -0.73556     0.17984     0.23519
  largest force 182.0 meV/Å
point 8
DAV:  11    -0.608191001250E+03   -0.14261E-05   -0.64828E-06  8040   0.156E-02
   1 F= -.60819100E+03 E0= -.60819100E+03  d E =-.171849E-46  mag=     3.0000
  in kB     -15.58539   -13.30066    -3.76524    -0.44399    -0.05999     0.07381
  largest force 17.5 meV/Å
point 9
DAV:   8    -0.608191545370E+03    0.21807E-05   -0.62000E-06  8325   0.186E-02
   1 F= -.60819155E+03 E0= -.60819155E+03  d E =-.468305E-45  mag=     3.0000
  in kB     -15.81281   -13.54134    -4.17327    -0.48413     0.01941     0.01232
  largest force 28.9 meV/Å
point 10
DAV:  11    -0.608187086338E+03   -0.14518E-05   -0.15508E-06  5490   0.104E-02
   1 F= -.60818709E+03 E0= -.60818709E+03  d E =-.722183E-41  mag=     3.0000
  in kB     -15.61497   -13.51055    -4.56133    -0.65296     0.11323    -0.00270
  largest force 156.0 meV/Å
point 11
DAV:  10    -0.608191521796E+03   -0.13591E-05   -0.19081E-05 12375   0.225E-02
   1 F= -.60819152E+03 E0= -.60819152E+03  d E =-.539754E-44  mag=     3.0000
  in kB     -15.60054   -13.31295    -4.09462    -0.47783    -0.01736     0.07665
  largest force 20.5 meV/Å
point 12
DAV:   7    -0.608191651932E+03    0.64902E-06   -0.15637E-06  5655   0.109E-02
   1 F= -.60819165E+03 E0= -.60819165E+03  d E =-.575338E-44  mag=     3.0000
  in kB     -15.64588   -13.33917    -4.01217    -0.48778     0.02723     0.06084
  largest force 13.4 meV/Å
```

The last point's cell, positions and forces are:

```
  volume of cell :      712.26
      direct lattice vectors                 reciprocal lattice vectors
     7.738101925 -0.001732843 -0.008929369     0.129175197 -0.048562848 -0.038637396
     3.546096769  9.462316006 -0.037509385     0.000022385  0.105669592 -0.001107551
     2.946341062  0.101286232  9.723104557     0.000118716  0.000363049  0.102808053

 POSITION                                       TOTAL-FORCE (eV/Angst)
 -----------------------------------------------------------------------------------
      9.76109      4.44553      9.24367        -0.001225      0.002212      0.002073
     11.22481      8.77709      8.31539        -0.000115      0.002378      0.003482
      6.97836      3.49247      3.42888         0.000326     -0.000684     -0.000623
      3.28389      1.44197      1.47087         0.002326     -0.002838     -0.002489
      7.83046      5.80828      5.78986        -0.000171      0.002342     -0.001329
      8.83373      4.35068      8.28550         0.004842      0.001051      0.006942
      9.23448      8.02135      4.41503         0.000131      0.001129     -0.002161
     10.86154      3.84679      8.82861        -0.005483      0.002205      0.003576
      4.87979      8.86420      3.32837        -0.002113     -0.000603      0.000719
      9.54307      1.60823      5.53669         0.000634     -0.001272      0.000717
      4.44566      6.16418      1.26072         0.002545      0.003632      0.001201
      5.42381      0.50077      6.42951        -0.000238      0.000214     -0.000264
      3.55046      4.16558      0.35684        -0.000053      0.001370     -0.000172
      3.79357      4.02568      2.76083        -0.000140      0.001016     -0.000420
      7.09155      6.99120      8.02797        -0.000019     -0.004446      0.001239
     11.36659      5.96836      6.86685         0.001537     -0.001905      0.002177
      8.21478      1.14716      1.05711         0.000736     -0.001296     -0.000411
      5.76154      5.02231      4.92079         0.000956      0.001125      0.000055
      5.65550      0.98941      0.57498        -0.001244      0.000060      0.000014
      8.73532      9.04729      9.13280         0.003155      0.001171      0.000580
      9.05477      4.34112      4.33958        -0.000832      0.001039     -0.000638
     11.34655      6.70595      3.94837        -0.002299      0.001886     -0.002047
      7.33209      3.49579      5.79369         0.000465      0.000758      0.002313
      6.79239      1.85619      8.47320        -0.000569     -0.001444      0.002556
     10.39239      8.20787      2.14703        -0.001047      0.002539     -0.000006
      3.10643      1.08053      7.84736        -0.000302      0.000336      0.002990
      7.60094      8.33106      1.30064         0.001483      0.002402     -0.003406
      7.42919      5.85966      3.41495        -0.001438     -0.001059     -0.001904
      4.09158      2.95288      6.11033        -0.000152     -0.000553      0.001794
      6.97505      0.76984      3.79945         0.001176     -0.001928      0.001276
      6.37335      3.76230      0.62238         0.003131      0.007812     -0.007189
     11.34123      8.66897      5.60425        -0.000383     -0.001941     -0.000171
      9.99545      5.72825      9.48503        -0.005275     -0.012055     -0.002782
      3.99802      1.06036      4.05911         0.000344     -0.000843     -0.003533
      9.19769      4.02943      1.49254        -0.001188      0.001322      0.000267
      6.76490      8.63693      5.77381         0.000376      0.000440     -0.001559
      9.88163      6.10893      0.07832        -0.000793      0.000378      0.000201
      5.34238      2.17550      2.57349        -0.000832     -0.001119      0.000811
      7.50532      1.37175      6.40950         0.002333     -0.010920      0.003841
      7.08469      8.06300      3.48672        -0.007868     -0.003456     -0.003650
      3.46847      4.74984      4.95394         0.005271      0.000877      0.000535
      7.40567      4.67731      4.56878         0.000564     -0.003556      0.002406
     10.92187      8.43740      3.85739         0.006991     -0.000576     -0.001396
      2.92837      5.24929      1.56334         0.000200      0.000304      0.002002
      3.93351      0.29709      0.03557        -0.002405      0.005474     -0.004421
      3.61300      1.06673      5.97523         0.002233      0.000426     -0.002260
      9.32904      7.50314      6.94561        -0.001062      0.000932     -0.001540
      9.14336      1.99514      2.89750        -0.002134      0.001140      0.001206
      5.71624      5.20518      7.49475        -0.001522      0.003887     -0.001456
      6.28544      8.90634      9.56132        -0.000852      0.000637      0.000851
 -----------------------------------------------------------------------------------
    total drift:                                0.001994      0.017022     -0.001418
```

The levels, in eV, are:

```
on the mesh  k = 0.3333 0.0000 0.5000  spin 1  highest filled -0.4375  lowest empty 1.9252
on the mesh  k = 0.0000 0.5000 0.5000  spin 1  highest filled -0.4461  lowest empty 1.9150
at an edge   k = 0.5000 -0.3333 0.3333  spin 1  highest filled -0.4433  lowest empty 1.9243
at an edge   k = 0.0000 -0.3333 0.3333  spin 1  highest filled -0.4476  lowest empty 1.9161
at an edge   k = 0.5000 -0.3333 0.3333  spin 2  highest filled -0.4458  lowest empty 2.5992
at an edge   k = 0.0000 -0.3333 0.3333  spin 2  highest filled -0.4472  lowest empty 2.6038
```

The gap is 1.9150 − (-0.4375) = 2.3525 eV.

The stress that the unstrained cell keeps does work on any strain, which would favour one sign. So the strain energy is the energy less V₀ σ₀:ε, where ε is the whole strain of the relaxed cell. Together, the points are:

| misfit (%) | energy (meV/atom) | strain energy (meV/atom) | from the elastic tensor (meV/atom) | mean tension in the plane (GPa) | strain along the normal (%) | space group | gap (eV) | cell's moment (μB) | largest atom's moment (μB) |
| --- | --- | --- | --- | --- | --- | --- | --- | --- | --- |
| -2.0 | 2.12 | 2.15 | 2.04 | -1.277 | 1.70 | P1 | 2.500 | 3.00 | 2.50 |
| 0.0 | 0.00 | 0.00 | 0.00 | 0.000 | 0.00 | P1 | 2.445 | 3.00 | 2.50 |
| 2.0 | 1.91 | 1.89 | 2.04 | 1.042 | -1.53 | P1 | 2.353 | 3.00 | 2.51 |

The elastic tensor gives this plane a biaxial modulus M of 58.9 GPa, an energy of M e² per volume, and a strain along the normal of -0.80 e. The strain energies depart from that as the response stops being linear.

A strain can split a band edge or change which band it is, so the gap's slope is given for each side, from the unstrained point and the nearest other. For each 1% by which the misfit rises it is -28 meV when squeezed and -46 meV when stretched.

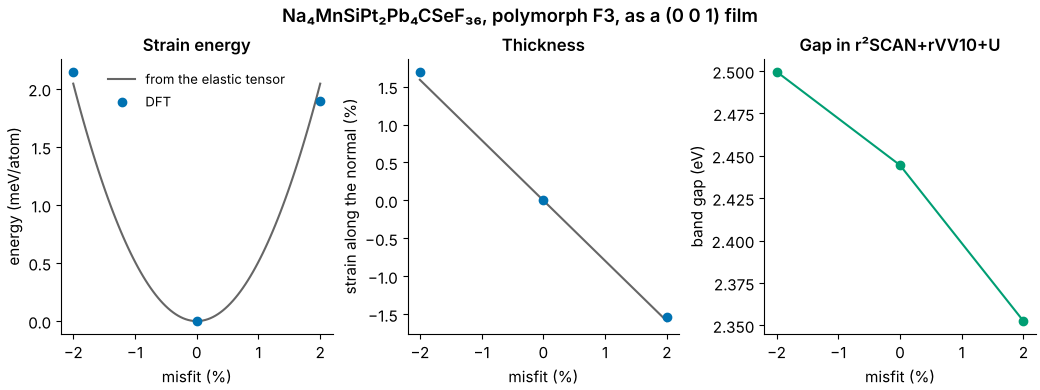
The strain energy of polymorph F3 when its (0 0 1) plane is stretched or squeezed equally in all directions (left), and its strain along the normal (middle) and its gap in DFT (right). The grey lines are what the elastic tensor predicts.

The gap's deformation potential should equal minus the bulk modulus times its slope with pressure, but the fits give −1.23 and −0.99 eV, so the points are too far apart to fix it more closely.

### How far to trust it

The error bars are those of the fits, and leave out the functional's error and the effect of temperature. These runs follow this polymorph alone, in its own cell and symmetry, so they would miss most transitions. These gaps are those of r²SCAN+rVV10+U, which are usually too small, so their changes mean more than their sizes.

Further known sources of error: the size of the finite steps or strains.

## Ideal strength of Na4MnSiPt2Pb4CSeF36, polymorph F3

The ideal strength is the highest stress that a perfect crystal bears before it gives way. A real one fails at its flaws far sooner, but the ideal strength sets the limit, and shows which bonds go first and whether shear or tension is the easier way to fail.

This polymorph has several orderings, and the values are for one of them: F3-1, 50 atoms in P1, standing for 84% of the weight at 300 K.

The settings and the unstrained structure are those of the elastic constants: VASP with plane waves up to 600 eV and r²SCAN+rVV10 with a Hubbard U of 2.5 eV on Mn's d shell (fitted to HSE06's moment), in a cell of 50 atoms with a 3×2×2 k-mesh. There is no spin–orbit coupling. The spins are parallel, since no other order had been established for this structure in a cell of this size. A load is applied in steps, each to the last one's relaxed cell. One strain is imposed, and the other five and the atoms relax until those stresses match the unstrained cell's, to forces under 10 meV/Å, or 20 after eight points. A relaxation starts from a guess in the open learned potential PET-OMat, where that stays near the start. That guess could break a bond too soon, so where the stress falls by over 3% straight after its highest, the step is done again without it. A load ends once its stress has fallen by about 2% from its highest, or after twelve steps, or at a step that doesn't settle. So only the first peak is found, which may be a slip or a change of structure rather than a fracture. The first pull is across the most widely spaced planes. The shear slides the most widely spaced planes along their shortest repeat, in one sense only. The cell keeps whatever symmetry the load leaves it, so a weaker way of failing that breaks that symmetry, or needs a larger cell, would be missed. The numbers of k-points and of points in the Fourier grids stay as they were, so along a stretch the k-mesh gets finer and the grids coarser.

For each point the listings have VASP's last cycle, its energy in eV and its stress, and then the largest force. The stress is in kbar, in the order xx, yy, zz, xy, yz, zx, and is positive in compression. In the tables it is multiplied by −0.1 and resolved on the load. It is the true stress, and the strain is the engineering one. Normal stresses first have the finite basis's offset taken off, which is 0.419 GPa, with tension positive, times the unstrained volume over the cell's own. The unstrained cell keeps a stress of -0.001 -0.003 -0.018 0.001 -0.004 -0.005 GPa, with tension positive and in the order xx, yy, zz, yz, xz, xy. Indices are the conventional cell's, and Cartesian directions refer to the frame that has x along a and y in the plane of a and b. The unstrained cell's last point was:

```
DAV:  14    -0.608287190770E+03   -0.10477E-08   -0.86838E-09  4665   0.968E-04
   1 F= -.60828719E+03 E0= -.60828719E+03  d E =-.110119-132  mag=     3.0000
  in kB      -4.18923    -4.16195    -4.01023     0.05434    -0.01339     0.04175
```

Gaps are followed on the k-mesh alone, whose points are in the calculated cell's reciprocal vectors, so the true one may be smaller.

The levels, in eV, are:

```
on the mesh  k = 0.3333 0.0000 0.5000  spin 1  highest filled -0.3011  lowest empty 2.1535
on the mesh  k = 0.0000 0.5000 0.5000  spin 1  highest filled -0.3206  lowest empty 2.1434
```

The gap is 2.1434 − (-0.3011) = 2.4445 eV.

### The pull across (0 0 1)

In Cartesian axes the pull is along (0.00, 0.00, 1.00). Each step adds a strain of 4% to the last cell. Step 3, where the stress falls, started without a guess.

Step 1:

```
point 1
DAV:  41    -0.607659694190E+03    0.14917E-05   -0.18360E-06  5685   0.116E-02
   1 F= -.60765969E+03 E0= -.60765969E+03  d E =-.154045E-59  mag=     3.0000
  in kB     -22.61109   -25.87038   -72.64392     0.32385    -0.59922     2.98071
  largest force 1689.0 meV/Å
point 2
DAV:  14    -0.608117741150E+03    0.17823E-05   -0.10544E-05  8775   0.206E-02
   1 F= -.60811774E+03 E0= -.60811774E+03  d E =-.166473E-87  mag=     3.0000
  in kB      -4.67821    -4.99962   -19.61590     0.22920    -0.15086     0.35585
  largest force 236.5 meV/Å
point 3
DAV:  13    -0.608134198596E+03   -0.43685E-07   -0.10884E-05  9090   0.203E-02
   1 F= -.60813420E+03 E0= -.60813420E+03  d E =-.704315-107  mag=     3.0000
  in kB      -5.04159    -5.42136   -22.93356     0.14443    -0.14360    -0.16313
  largest force 96.7 meV/Å
point 4
DAV:  10    -0.608136625324E+03   -0.23662E-05   -0.11757E-05  9690   0.304E-02
   1 F= -.60813663E+03 E0= -.60813663E+03  d E =-.486967-109  mag=     3.0000
  in kB      -4.18506    -4.22153   -22.54189    -0.07900     0.10495     0.05023
  largest force 63.2 meV/Å
point 5
DAV:  10    -0.608137528654E+03    0.11505E-05   -0.36281E-06  6195   0.114E-02
   1 F= -.60813753E+03 E0= -.60813753E+03  d E =-.290411-108  mag=     3.0000
  in kB      -3.87748    -3.88661   -21.21469     0.06913    -0.05330    -0.04633
  largest force 16.0 meV/Å
point 6
DAV:   9    -0.608137898055E+03    0.70596E-06   -0.13567E-05 10560   0.170E-02
   1 F= -.60813790E+03 E0= -.60813790E+03  d E =-.482535-107  mag=     3.0000
  in kB      -4.16413    -4.21736   -21.17730     0.05137    -0.00721    -0.02538
  largest force 26.1 meV/Å
point 7
DAV:   7    -0.608138202059E+03    0.17991E-05   -0.20879E-06  5550   0.119E-02
   1 F= -.60813820E+03 E0= -.60813820E+03  d E =-.711565-106  mag=     3.0000
  in kB      -4.50304    -4.46583   -21.69238     0.04370    -0.01241     0.02829
  largest force 5.5 meV/Å
point 8
DAV:  10    -0.608137484306E+03   -0.20469E-05   -0.15132E-06  5505   0.129E-02
   1 F= -.60813748E+03 E0= -.60813748E+03  d E =-.402361-108  mag=     3.0000
  in kB      -3.86861    -3.72745   -21.53591     0.00791     0.01205     0.08173
  largest force 41.9 meV/Å
point 9
DAV:  10    -0.608137986255E+03    0.13720E-05   -0.22995E-06  5445   0.140E-02
   1 F= -.60813799E+03 E0= -.60813799E+03  d E =-.405053-107  mag=     3.0000
  in kB      -4.03244    -3.96155   -21.38213     0.05477     0.00360    -0.00647
  largest force 5.4 meV/Å
```

The last point's cell, positions and forces are:

```
  volume of cell :      706.26
      direct lattice vectors                 reciprocal lattice vectors
     7.516301992  0.006529740  0.041716538     0.133294994 -0.050274141 -0.037326923
     3.454483359  9.149508190  0.012904123    -0.000087571  0.109330438 -0.001334890
     2.929632894  0.127976785 10.289395611    -0.000540311  0.000066714  0.097340448

 POSITION                                       TOTAL-FORCE (eV/Angst)
 -----------------------------------------------------------------------------------
      9.53488      4.34692      9.90157        -0.000917     -0.001230      0.002224
     10.97826      8.67444      8.78375        -0.000237      0.000743      0.000739
      6.70040      3.42889      3.78647        -0.001135     -0.001462      0.000516
      3.23895      1.28068      1.61679         0.000852     -0.001348     -0.002092
      7.71389      5.52069      6.28787         0.001782      0.001411      0.001525
      8.58537      4.09759      8.99921        -0.002225     -0.001455      0.000418
      9.04018      7.73051      4.72216         0.000546      0.001058     -0.001477
     10.64113      3.71677      9.53617         0.002296     -0.002976      0.000954
      4.87711      8.59212      3.53517         0.001712      0.000063     -0.000965
      9.27135      1.53567      5.81632        -0.002138     -0.000067     -0.001580
      4.38086      6.02664      1.25560         0.001344     -0.001060     -0.000057
      5.36222      0.56372      6.82401         0.000276      0.001134     -0.001095
      3.41655      3.97735      0.49905        -0.000443     -0.003246     -0.001082
      3.69493      3.91473      2.90019         0.000312     -0.001092      0.000785
      6.84284      6.81370      8.46613         0.000596      0.000431      0.001665
     11.02543      5.75635      7.30886        -0.000477     -0.001158      0.001869
      7.99974      1.15020      1.23961        -0.001063      0.001135      0.000366
      5.59103      4.88716      5.44710        -0.000927      0.001918      0.002239
      5.52305      1.12752      0.49600         0.000076      0.000562     -0.000962
      8.55711      8.71141      9.77205         0.000273      0.000070      0.000998
      8.82135      4.15560      4.67607         0.001191     -0.001175     -0.000295
      3.63916      6.43219      4.13736         0.000194     -0.000841     -0.001239
      7.12097      3.25173      6.14301        -0.000977      0.000318      0.000065
      6.48122      1.92562      9.05702        -0.000599      0.000223      0.000204
     10.15048      7.94830      2.41980         0.001492      0.001130      0.002838
      2.95929      0.87228      8.14395         0.001537      0.001253     -0.001368
      7.60373      8.02384      1.27426         0.000440      0.002002     -0.001144
      7.20747      5.75884      3.92579         0.000762      0.001318     -0.002210
      3.89406      2.93182      6.62374         0.000750      0.004517      0.002928
      6.81213      0.78240      3.99329        -0.000301      0.000008     -0.000050
      6.21866      3.79474      0.80133        -0.000483     -0.001626      0.002107
     11.12738      8.38078      5.88580        -0.001759     -0.000897     -0.004577
      9.75010      5.65393      9.94966         0.000718      0.004103      0.000019
      3.98734      1.20166      4.38906        -0.000780     -0.001617      0.001318
      8.84563      4.00888      1.72911        -0.002755      0.000265      0.001168
      6.72644      8.29903      5.99085        -0.000188     -0.003364     -0.002070
      9.58472      5.94136      0.19757        -0.000468      0.001512      0.000023
      5.24729      2.12415      2.67580        -0.000480      0.001645     -0.000936
      7.47955      1.26528      7.07624        -0.000032     -0.001823      0.001803
      7.05326      7.91087      3.58666        -0.000682      0.000417      0.001591
      3.39727      4.57832      5.22967         0.000514      0.000467     -0.000105
      7.19409      4.50141      4.99637        -0.001567     -0.001549      0.001933
     10.70313      8.15791      4.14059         0.000148     -0.000698     -0.002914
      2.85000      5.13361      1.65363        -0.000015      0.002665      0.001013
      6.76001      0.45564     10.30635        -0.000331      0.001823     -0.002204
      3.54607      1.04357      6.29446         0.000227     -0.000902     -0.004385
      9.02476      7.29057      7.33461         0.002558     -0.002691      0.002565
      8.91536      1.96278      3.13879        -0.000721      0.001481     -0.000274
      5.52203      4.95725      7.97963         0.000207     -0.001283     -0.002384
      6.18427      8.63796     10.24661         0.000899     -0.000109      0.001590
 -----------------------------------------------------------------------------------
    total drift:                               -0.008967      0.014924     -0.003420
```

The levels, in eV, are:

```
on the mesh  k = 0.0000 0.0000 0.0000  spin 1  highest filled -0.4100  lowest empty 2.0759
on the mesh  k = 0.0000 0.5000 0.5000  spin 1  highest filled -0.4399  lowest empty 2.0687
```

The gap is 2.0687 − (-0.4100) = 2.4787 eV.

Step 2:

```
point 1
DAV:  40    -0.607228432629E+03   -0.14543E-05   -0.14272E-06  5550   0.146E-02
   1 F= -.60722843E+03 E0= -.60722843E+03  d E =-.281596E-45  mag=     2.9998
  in kB     -22.02049   -24.67949   -85.49854     0.20271    -0.21632     2.68816
  largest force 1778.9 meV/Å
point 2
DAV:  14    -0.607680813055E+03    0.22525E-06   -0.66408E-06  6795   0.187E-02
   1 F= -.60768081E+03 E0= -.60768081E+03  d E =-.129348E-63  mag=     3.0000
  in kB      -4.03513    -3.66802   -29.40495     0.39575    -0.12911    -0.01142
  largest force 266.3 meV/Å
point 3
DAV:  15    -0.607686442867E+03   -0.16978E-05   -0.11121E-06  5520   0.129E-02
   1 F= -.60768644E+03 E0= -.60768644E+03  d E =-.784436E-57  mag=     3.0000
  in kB      -3.89295    -4.04247   -35.89200    -0.05008     0.50151     0.13081
  largest force 212.4 meV/Å
point 4
DAV:  14    -0.607698659014E+03   -0.10530E-06   -0.31440E-06  5730   0.144E-02
   1 F= -.60769866E+03 E0= -.60769866E+03  d E =-.110977E-50  mag=     3.0000
  in kB      -4.62171    -4.38078   -38.05292    -0.11500    -0.24587    -0.04700
  largest force 151.7 meV/Å
point 5
DAV:  11    -0.607703040582E+03   -0.21685E-05   -0.24521E-06  6210   0.121E-02
   1 F= -.60770304E+03 E0= -.60770304E+03  d E =-.206066E-50  mag=     3.0000
  in kB      -4.19757    -4.14073   -33.97295     0.01642    -0.02820     0.03188
  largest force 54.6 meV/Å
point 6
DAV:  11    -0.607705664774E+03   -0.86802E-08   -0.25174E-06  5760   0.126E-02
   1 F= -.60770566E+03 E0= -.60770566E+03  d E =-.586357E-48  mag=     3.0000
  in kB      -4.36649    -4.35427   -33.50626     0.00726     0.06787    -0.02420
  largest force 38.2 meV/Å
point 7
DAV:  11    -0.607709689237E+03   -0.11412E-05   -0.32489E-06  6390   0.143E-02
   1 F= -.60770969E+03 E0= -.60770969E+03  d E =-.177894E-41  mag=     3.0000
  in kB      -3.99531    -4.00816   -33.32979     0.07985     0.10843    -0.17633
  largest force 32.3 meV/Å
point 8
DAV:  11    -0.607721466390E+03    0.23347E-05   -0.17306E-05 11715   0.261E-02
   1 F= -.60772147E+03 E0= -.60772147E+03  d E =-.104839E-37  mag=     3.0000
  in kB      -3.96764    -3.99934   -33.05493     0.11499     0.16326    -0.68055
  largest force 102.2 meV/Å
point 9
DAV:  11    -0.607730462442E+03   -0.21591E-05   -0.16683E-05 11475   0.255E-02
   1 F= -.60773046E+03 E0= -.60773046E+03  d E =-.294329E-36  mag=     3.0000
  in kB      -3.71624    -3.81408   -32.22939     0.09282     0.03718    -1.14441
  largest force 160.4 meV/Å
point 10
DAV:  12    -0.607735626941E+03    0.13400E-05   -0.19340E-06  5505   0.108E-02
   1 F= -.60773563E+03 E0= -.60773563E+03  d E =-.784639E-36  mag=     3.0000
  in kB      -3.49002    -3.20086   -31.19786     0.08435    -0.23889    -0.35312
  largest force 103.8 meV/Å
point 11
DAV:  12    -0.607738587006E+03   -0.19781E-05   -0.13731E-05 10290   0.309E-02
   1 F= -.60773859E+03 E0= -.60773859E+03  d E =-.396121E-32  mag=     3.0000
  in kB      -4.78191    -4.14908   -27.47042     0.00122    -0.09292     0.79737
  largest force 156.1 meV/Å
point 12
DAV:  11    -0.607744378361E+03    0.81243E-06   -0.14530E-06  5490   0.104E-02
   1 F= -.60774438E+03 E0= -.60774438E+03  d E =-.782323E-34  mag=     3.0000
  in kB      -4.36663    -3.85626   -27.03703     0.24136    -0.36049     0.47009
  largest force 122.0 meV/Å
point 13
DAV:  11    -0.607746937750E+03   -0.82683E-06   -0.37616E-06  6315   0.184E-02
   1 F= -.60774694E+03 E0= -.60774694E+03  d E =-.113817E-34  mag=     3.0000
  in kB      -3.72689    -3.85672   -27.38345     0.14372     0.25723    -0.46633
  largest force 43.0 meV/Å
point 14
DAV:  10    -0.607748210983E+03    0.14406E-05   -0.28533E-06  5775   0.139E-02
   1 F= -.60774821E+03 E0= -.60774821E+03  d E =-.388171E-37  mag=     3.0000
  in kB      -3.81423    -3.85000   -26.89784     0.01663     0.07377    -0.20483
  largest force 21.4 meV/Å
point 15
DAV:  11    -0.607747556962E+03   -0.24929E-05   -0.33060E-06  6180   0.134E-02
   1 F= -.60774756E+03 E0= -.60774756E+03  d E =-.288180E-37  mag=     3.0000
  in kB      -4.43556    -4.45087   -26.79308     0.07496    -0.04978    -0.09633
  largest force 34.4 meV/Å
point 16
DAV:   9    -0.607748561006E+03    0.13547E-05   -0.12696E-05 10095   0.185E-02
   1 F= -.60774856E+03 E0= -.60774856E+03  d E =-.783040E-36  mag=     3.0000
  in kB      -4.41479    -4.06947   -26.67082     0.08694    -0.00005    -0.10139
  largest force 27.1 meV/Å
point 17
DAV:  11    -0.607748513158E+03    0.64600E-06   -0.16629E-06  5520   0.109E-02
   1 F= -.60774851E+03 E0= -.60774851E+03  d E =-.196100E-35  mag=     3.0000
  in kB      -3.96336    -3.93285   -26.67847     0.05827     0.16032    -0.30824
  largest force 22.9 meV/Å
point 18
DAV:   9    -0.607748907321E+03   -0.10894E-05   -0.14178E-05 10830   0.178E-02
   1 F= -.60774891E+03 E0= -.60774891E+03  d E =-.309395E-36  mag=     3.0000
  in kB      -4.01783    -4.01890   -26.64733     0.04414     0.07979    -0.21424
  largest force 12.7 meV/Å
```

The last point's cell, positions and forces are:

```
  volume of cell :      713.35
      direct lattice vectors                 reciprocal lattice vectors
     7.349355553  0.037937244  0.203167180     0.137422122 -0.051619375 -0.039404692
     3.416488516  9.109047586 -0.017821349    -0.000567436  0.109993762 -0.000012643
     3.092323378  0.017189677 10.761822913    -0.002595265  0.001156644  0.093664942

 POSITION                                       TOTAL-FORCE (eV/Angst)
 -----------------------------------------------------------------------------------
      9.55805      4.29534     10.48749         0.000944     -0.000274      0.003184
     10.87321      8.67116      9.04426         0.001028      0.002590     -0.000820
      6.61023      3.34742      4.20570         0.001221      0.002289      0.002250
      3.20663      1.36273      1.54595         0.001282      0.001106      0.001138
      7.79783      5.44309      6.62044        -0.000307     -0.001998     -0.001235
      8.61553      4.03318      9.58810        -0.004466      0.001179     -0.003242
      9.07027      7.55326      5.18424         0.002699      0.000676     -0.001585
     10.66775      3.64526     10.14179         0.002189     -0.003290     -0.000584
      4.97335      8.43551      3.59477        -0.001562     -0.000782      0.002523
      9.21027      1.47612      6.14022         0.001553     -0.000319     -0.001354
      4.31207      6.02378      1.32753        -0.000653     -0.001308      0.000378
      5.43240      0.49272      7.10624        -0.000229     -0.000815      0.001551
      3.37853      3.96064      0.53244         0.000467     -0.001254     -0.002428
      3.75353      3.81289      2.93092         0.000306     -0.000397      0.000706
      6.74643      6.68651      8.89198        -0.000234     -0.001121     -0.000316
     10.84344      5.65243      7.80526        -0.000509      0.000182      0.001027
      7.38126      1.21047      1.83202         0.005480     -0.002018      0.002892
      5.61676      4.91487      5.85720         0.001154     -0.000790     -0.000058
      8.52590      1.37508     10.85795         0.006974      0.007971     -0.003680
      8.55199      8.63810     10.37784        -0.004716     -0.001363     -0.000939
      8.78079      4.00213      5.00656         0.000002      0.000874      0.000718
      3.77641      6.25970      4.19462        -0.001315     -0.000709     -0.000769
      7.07944      3.21776      6.55639         0.000274      0.000398     -0.001000
      6.24850      1.89803      9.41967        -0.003189      0.008629     -0.008410
      9.92870      7.89545      2.82067         0.000792      0.000848      0.005181
      3.08067      0.80520      8.36103         0.001434      0.002012     -0.007687
      7.84264      8.21818      1.05516         0.000787     -0.009554      0.008306
      7.22429      5.65739      4.26134         0.000285     -0.000148      0.000200
      3.98400      2.85905      6.80047        -0.000438     -0.000968     -0.000605
      6.85621      0.68749      4.53849         0.000808      0.000368     -0.000297
      6.08612      3.88657      0.92463        -0.001738     -0.002391      0.002719
     11.23891      8.14905      6.20128        -0.003190      0.001850     -0.007766
      9.78972      5.60083     10.50164         0.001231      0.003414     -0.002492
      4.06672      1.06377      4.57782        -0.001078      0.000526      0.001811
      8.68766      3.90509      2.01072         0.000021     -0.001150     -0.000941
      6.76519      8.16594      6.27273         0.000809      0.002620      0.001385
      9.33822      5.93577      0.53317        -0.001220     -0.001391     -0.000599
      5.35506      2.06027      2.77938        -0.004771      0.000960      0.001829
      7.48509      1.21003      7.43663        -0.000321     -0.001855      0.002420
      7.14902      7.81810      3.96975         0.001139     -0.000382     -0.002729
      3.44856      4.55568      5.49388        -0.000830     -0.000584      0.000691
      7.17945      4.43094      5.37011        -0.001174      0.000010     -0.001997
     10.68077      8.01986      4.50519         0.001831      0.001013      0.001146
      2.83265      5.04098      1.75625         0.000292      0.001811      0.001085
      6.81880      0.49930     10.64419        -0.004324     -0.006707      0.002665
      3.63705      0.96345      6.51747        -0.001800      0.000231      0.004004
      8.89350      7.23354      7.80433        -0.003734     -0.000722     -0.001488
      8.83560      1.89479      3.48118        -0.000023     -0.000091      0.000254
      5.48654      4.81244      8.35587        -0.000876      0.002038      0.000855
     10.41291      8.48752      0.39239         0.007695     -0.001211      0.002103
 -----------------------------------------------------------------------------------
    total drift:                                0.010091      0.021087      0.015744
```

The levels, in eV, are:

```
on the mesh  k = 0.0000 0.0000 0.0000  spin 1  highest filled -0.4084  lowest empty 2.0596
on the mesh  k = 0.0000 0.5000 0.5000  spin 1  highest filled -0.4309  lowest empty 2.0491
```

The gap is 2.0491 − (-0.4084) = 2.4575 eV.

Step 3:

```
point 1
DAV:  33    -0.606759395599E+03   -0.47377E-06   -0.17494E-06  5880   0.223E-02
   1 F= -.60675940E+03 E0= -.60675940E+03  d E =-.352935E-24  mag=     2.9993
  in kB     -22.84566   -23.58961   -86.98717     1.09340    -0.44577     1.79466
  largest force 1823.9 meV/Å
point 2
DAV:  14    -0.607280525118E+03   -0.13599E-05   -0.28462E-06  5520   0.164E-02
   1 F= -.60728053E+03 E0= -.60728053E+03  d E =-.450719E-42  mag=     3.0000
  in kB      -5.58953    -4.59810   -30.58518     0.20047    -0.56228    -0.30673
  largest force 293.2 meV/Å
point 3
DAV:  14    -0.607334529296E+03   -0.74069E-07   -0.30699E-06  5535   0.154E-02
   1 F= -.60733453E+03 E0= -.60733453E+03  d E =-.189767E-37  mag=     3.0000
  in kB      -5.38541    -3.80164   -27.24982     0.40758    -0.43309    -0.45920
  largest force 224.8 meV/Å
point 4
DAV:  14    -0.607342495010E+03    0.58679E-06   -0.15575E-05 10215   0.218E-02
   1 F= -.60734250E+03 E0= -.60734250E+03  d E =-.249598E-56  mag=     3.0000
  in kB      -5.50148    -5.78172   -27.56712     0.02862    -0.43798     0.34276
  largest force 404.8 meV/Å
point 5
DAV:  15    -0.607383093374E+03   -0.23361E-05   -0.94195E-07  5490   0.810E-03
   1 F= -.60738309E+03 E0= -.60738309E+03  d E =-.548485E-32  mag=     3.0000
  in kB      -5.45454    -5.46679   -25.13005    -0.11001     0.39275     0.49119
  largest force 114.7 meV/Å
point 6
DAV:  14    -0.607376494428E+03   -0.44138E-06   -0.23257E-06  5580   0.148E-02
   1 F= -.60737649E+03 E0= -.60737649E+03  d E =-.634255E-53  mag=     3.0000
  in kB      -3.57864    -3.54886   -22.43465     0.28384    -0.30084    -0.10827
  largest force 206.8 meV/Å
point 7
DAV:  11    -0.607392529747E+03    0.10597E-05   -0.11503E-05  9405   0.209E-02
   1 F= -.60739253E+03 E0= -.60739253E+03  d E =-.550178E-27  mag=     3.0000
  in kB      -4.08894    -3.58194   -23.42042     0.13254     0.18638     0.26768
  largest force 46.9 meV/Å
point 8
DAV:  11    -0.607395013799E+03    0.81342E-06   -0.16045E-06  5820   0.113E-02
   1 F= -.60739501E+03 E0= -.60739501E+03  d E =-.570006E-27  mag=     3.0000
  in kB      -3.99146    -3.96399   -22.95489     0.21989     0.13705     0.06660
  largest force 61.1 meV/Å
point 9
DAV:  11    -0.607397652358E+03   -0.62751E-06   -0.23716E-06  5520   0.169E-02
   1 F= -.60739765E+03 E0= -.60739765E+03  d E =-.453524E-27  mag=     3.0000
  in kB      -4.39631    -4.33405   -22.75334    -0.09277    -0.08454     0.06466
  largest force 58.1 meV/Å
point 10
DAV:  11    -0.607397542813E+03    0.12030E-05   -0.46948E-06  6570   0.158E-02
   1 F= -.60739754E+03 E0= -.60739754E+03  d E =-.179024E-26  mag=     3.0000
  in kB      -4.38152    -4.20280   -22.28044    -0.23945     0.11579     0.12202
  largest force 74.8 meV/Å
point 11
DAV:  11    -0.607399543272E+03   -0.18296E-05   -0.44941E-06  6450   0.160E-02
   1 F= -.60739954E+03 E0= -.60739954E+03  d E =-.166305E-26  mag=     3.0000
  in kB      -3.81771    -3.65405   -22.20985    -0.01774     0.17328     0.11708
  largest force 25.9 meV/Å
point 12
DAV:  11    -0.607400005691E+03   -0.17139E-05   -0.53720E-06  6750   0.151E-02
   1 F= -.60740001E+03 E0= -.60740001E+03  d E =-.478356E-27  mag=     3.0000
  in kB      -4.54554    -4.59218   -21.78067     0.04483     0.12822    -0.00283
  largest force 52.2 meV/Å
point 13
DAV:   8    -0.607399895755E+03   -0.19378E-05   -0.39226E-06  6165   0.182E-02
   1 F= -.60739990E+03 E0= -.60739990E+03  d E =-.105957E-25  mag=     3.0000
  in kB      -4.12483    -4.13898   -21.97980     0.12486     0.15433     0.01849
  largest force 24.5 meV/Å
point 14
DAV:  10    -0.607399795614E+03    0.18819E-05   -0.26670E-06  5865   0.137E-02
   1 F= -.60739980E+03 E0= -.60739980E+03  d E =-.195433E-27  mag=     3.0000
  in kB      -3.74552    -3.89574   -21.83325    -0.01807     0.10380     0.10394
  largest force 44.5 meV/Å
point 15
DAV:   9    -0.607400028318E+03    0.15783E-05   -0.28927E-06  5775   0.113E-02
   1 F= -.60740003E+03 E0= -.60740003E+03  d E =-.263648E-27  mag=     3.0000
  in kB      -3.99566    -3.90572   -21.81042     0.05691     0.07959     0.00830
  largest force 23.2 meV/Å
point 16
DAV:   9    -0.607400443618E+03    0.13182E-05   -0.89364E-06  8325   0.156E-02
   1 F= -.60740044E+03 E0= -.60740044E+03  d E =-.755306E-27  mag=     3.0000
  in kB      -4.14124    -4.11724   -21.76202     0.06638     0.11038     0.06106
  largest force 13.1 meV/Å
```

The last point's cell, positions and forces are:

```
  volume of cell :      722.09
      direct lattice vectors                 reciprocal lattice vectors
     7.139715221  0.090877225  0.206022757     0.141848000 -0.053083301 -0.038492168
     3.387920578  9.154687364 -0.140061275    -0.001438541  0.109787827  0.001424883
     2.996910230 -0.105962445 11.190083008    -0.002629596  0.002351492  0.090091363

 POSITION                                       TOTAL-FORCE (eV/Angst)
 -----------------------------------------------------------------------------------
      9.22199      4.16824     10.79466        -0.001787      0.004264     -0.005910
     10.62613      8.70165      9.16355        -0.001368     -0.000910     -0.002587
      6.33039      3.34949      4.57156         0.000646     -0.000550      0.001962
      3.16030      1.34318      1.45798        -0.000654      0.000185      0.001479
      7.88252      5.46085      6.73704        -0.002874      0.000632     -0.001503
      8.29592      3.82028      9.90670         0.010117      0.003621      0.005573
      8.93097      7.60107      5.37298        -0.001268     -0.001910      0.000541
     10.37524      3.58797     10.45282        -0.004211      0.002559     -0.000026
      4.91488      8.35299      3.47005        -0.000567      0.001456     -0.000357
      8.94803      1.46047      6.20907        -0.003375      0.001807     -0.005170
      4.15814      5.97767      1.37147        -0.001891      0.001874     -0.002261
      5.37166      0.60072      7.32446        -0.000605      0.000767     -0.000063
      3.20470      3.92170      0.54823         0.000101     -0.000589     -0.000669
      3.66006      3.71620      2.92766         0.000359     -0.000010      0.001384
      6.55561      6.53401      9.13524         0.000367      0.000061      0.001599
     10.51318      5.73516      8.12497         0.002068     -0.001479     -0.001950
      7.09564      1.17328      2.04008        -0.001638      0.001757      0.002417
      5.56558      5.05748      6.21379         0.003092     -0.002209     -0.001156
      8.43038      1.15725     11.16089        -0.004662     -0.000499     -0.001833
      8.28968      8.74786     10.52204         0.004316      0.000912      0.002113
      8.59168      3.89562      5.13448        -0.003157      0.001622      0.001382
      3.72260      6.20004      4.18286        -0.000729      0.002110      0.002341
      6.97825      3.30128      6.88852        -0.001502      0.000126      0.002147
      6.15031      1.90145      9.76268         0.000061     -0.002863      0.001953
      9.53059      7.92530      2.93120         0.002310      0.000584     -0.001583
      2.97433      1.04046      8.45521         0.003407     -0.000000     -0.007570
      7.66375      8.22666      0.72408        -0.000232     -0.001583     -0.001014
      7.07775      5.61590      4.45501         0.000563      0.001476      0.000697
      3.92639      2.92006      6.73789        -0.002751     -0.005212      0.002251
      6.73861      0.66318      4.72159        -0.000943      0.000775     -0.000418
      5.88664      3.88038      0.80991         0.001400      0.003831     -0.001337
     11.20817      8.10976      6.15324        -0.003249      0.000062      0.002672
      9.36630      5.48662     10.77059        -0.002258     -0.012513      0.003202
      4.01577      0.92233      4.68801        -0.002167     -0.000518      0.004506
      8.35640      3.85221      2.12714         0.000091      0.000079      0.000871
      6.68928      8.23653      6.48735         0.000568      0.001401      0.001668
      8.95025      5.93287      0.65420         0.000421      0.001263      0.000537
      5.24204      2.05806      3.06933        -0.000573     -0.001440     -0.003955
      7.44803      1.27772      7.80338         0.002759      0.000587      0.000740
      7.00233      7.75938      4.19371         0.000664      0.001090      0.000096
     10.41345      4.89561      5.99614         0.001092     -0.003722      0.000559
      7.05441      4.43852      5.62100        -0.000471      0.001479      0.001202
     10.47215      8.03092      4.54599         0.000307      0.001214      0.001624
      2.68840      4.95545      1.81683         0.002851      0.002406      0.000447
      6.65362      0.43298     10.93530        -0.002314      0.001010     -0.001587
      3.59116      1.00791      6.64007        -0.004121     -0.000029      0.005488
      8.57766      7.35541      8.06921         0.002083     -0.000968     -0.004333
      8.69293      1.85258      3.58508         0.001334      0.001588      0.002698
      5.30229      4.67968      8.63233         0.003918      0.001334     -0.012227
     10.17512      8.43097      0.59532         0.004472     -0.006925      0.003361
 -----------------------------------------------------------------------------------
    total drift:                                0.005549      0.012807      0.001491
```

The levels, in eV, are:

```
on the mesh  k = 0.0000 0.0000 0.0000  spin 1  highest filled -0.5059  lowest empty 2.0126
on the mesh  k = 0.3333 0.5000 0.0000  spin 1  highest filled -0.5312  lowest empty 1.9933
```

The gap is 1.9933 − (-0.5059) = 2.4992 eV.

The table follows the longest of each kind of bond that the unstrained crystal has, which are the contacts within 1.2 times an atom's nearest distance and under 1 Å longer than the sum of the covalent radii, or else under 1.1 times that sum, counting only a cation's distances to anions. Together, the steps are:

| strain (%) | stress (GPa) | energy (meV/atom) | volume (Å³/atom) | space group | gap on the mesh (eV) | cell's moment (μB) | largest atom's moment (μB) | longest C–F (Å) | longest Mn–F (Å) | longest Na–F (Å) | longest Pb–F (Å) | longest Pt–F (Å) | longest Se–F (Å) | longest Si–F (Å) |
| --- | --- | --- | --- | --- | --- | --- | --- | --- | --- | --- | --- | --- | --- | --- |
| 0.00 | -0.018 | 0.00 | 13.905 | P1 | 2.445 | 3.00 | 2.50 | 1.336 | 1.835 | 2.652 | 2.959 | 1.963 | 1.926 | 1.717 |
| 4.00 | 1.725 | 2.98 | 14.125 | P1 | 2.479 | 3.00 | 2.50 | 1.333 | 1.836 | 2.692 | 2.860 | 1.962 | 1.937 | 1.725 |
| 8.17 | 2.256 | 10.77 | 14.267 | P1 | 2.458 | 3.00 | 2.51 | 1.332 | 1.849 | 3.023 | 3.002 | 1.989 | 1.933 | 1.723 |
| 12.51 | 1.772 | 17.73 | 14.442 | P1 | 2.499 | 3.00 | 2.50 | 1.335 | 1.872 | 3.563 | 3.822 | 2.000 | 1.927 | 1.725 |

In the relaxed steps the other five stresses stay within 0.026 GPa of the unstrained cell's. The first step's rise in stress over its strain is 43.6 GPa, where the elastic tensor, calculated separately, gives 44.1 for a very small one. The work of a step is the mean of stress times volume at its two ends, times its logarithmic strain, summed over the components. Up to step 2 that comes to 9.9 meV per atom, against a rise in energy of 10.8.

The highest stress is 2.26 GPa, at step 2, so the peak lies at a strain between 4.0 and 12.5%. If the curve bends downwards, no step rises by more than the one before it, so the peak is at most 2 × 1.725 − (-0.018) = 3.47 GPa. The strength is then 2.26 to 3.47 GPa. At step 3 the bond that has stretched most in proportion, which need not be the longest, is Pb–F, from 2.44 Å at rest to 3.82. By the last relaxed step a new bond has formed, Na–F, from 3.34 Å at rest to 2.30, so the structure is rearranging and not only stretching. A contact that was no bond at rest counts as a new one once it comes from beyond 1.25 to within 1.15 times its atom's nearest distance at rest, or from beyond 1.5 to within 1.2, if it is then under 1 Å longer than the sum of the covalent radii.

### The shear on (0 0 −1) along [1 0 0]

In Cartesian axes the plane's normal is (0.00, 0.00, -1.00), and the side that it faces slides along (1.00, 0.00, 0.00). Each step adds a strain of 5.3% to the last cell.

Step 1:

```
point 1
DAV:  40    -0.607973474632E+03   -0.93003E-06   -0.90497E-06  7575   0.139E-02
   1 F= -.60797347E+03 E0= -.60797347E+03  d E =-.100669-119  mag=     3.0002
  in kB       0.05905    -2.11747    -7.20223     2.78890    -0.25284    27.19143
  largest force 1391.7 meV/Å
point 2
DAV:  14    -0.608220322080E+03   -0.10229E-05   -0.38723E-06  5955   0.136E-02
   1 F= -.60822032E+03 E0= -.60822032E+03  d E =-.774455-145  mag=     3.0000
  in kB      -4.21344    -4.23990    -3.52955     0.07411     0.24757     5.39322
  largest force 241.1 meV/Å
point 3
DAV:  12    -0.608221820589E+03   -0.21300E-05   -0.30144E-06  5895   0.199E-02
   1 F= -.60822182E+03 E0= -.60822182E+03  d E =-.682902-128  mag=     3.0000
  in kB      -3.23849    -3.31775    -3.27844     0.18075    -0.40943     5.30815
  largest force 104.0 meV/Å
point 4
DAV:  12    -0.608222434915E+03   -0.86994E-06   -0.63240E-06  7515   0.135E-02
   1 F= -.60822243E+03 E0= -.60822243E+03  d E =-.313256-129  mag=     3.0000
  in kB      -3.93941    -4.72503    -3.73994    -0.13197     0.21220     5.51869
  largest force 103.7 meV/Å
point 5
DAV:  12    -0.608224398738E+03   -0.69272E-06   -0.22270E-06  6105   0.162E-02
   1 F= -.60822440E+03 E0= -.60822440E+03  d E =-.281613-126  mag=     3.0000
  in kB      -5.14124    -4.33185    -4.48823     0.05782     0.10141     5.48054
  largest force 102.9 meV/Å
point 6
DAV:  11    -0.608226868354E+03   -0.17347E-06   -0.12917E-06  5460   0.129E-02
   1 F= -.60822687E+03 E0= -.60822687E+03  d E =-.109687-126  mag=     3.0000
  in kB      -4.05784    -4.08792    -4.05275     0.10438    -0.13233     5.49967
  largest force 23.6 meV/Å
point 7
DAV:   8    -0.608227249971E+03    0.14088E-05   -0.13985E-05 10830   0.298E-02
   1 F= -.60822725E+03 E0= -.60822725E+03  d E =-.340117-125  mag=     3.0000
  in kB      -4.11357    -4.19144    -3.94396     0.02789     0.02396     5.48028
  largest force 16.4 meV/Å
point 8
DAV:  10    -0.608226148281E+03   -0.13225E-05   -0.30848E-06  6225   0.148E-02
   1 F= -.60822615E+03 E0= -.60822615E+03  d E =-.222012-125  mag=     3.0000
  in kB      -4.30635    -4.33418    -4.07614     0.07310     0.02980     5.44845
  largest force 26.8 meV/Å
point 9
DAV:   8    -0.608227438421E+03    0.21751E-05   -0.68285E-06  7815   0.290E-02
   1 F= -.60822744E+03 E0= -.60822744E+03  d E =-.972135-126  mag=     3.0000
  in kB      -4.38835    -4.37155    -4.17989     0.12354    -0.00407     5.50941
  largest force 12.4 meV/Å
```

The last point's cell, positions and forces are:

```
  volume of cell :      694.31
      direct lattice vectors                 reciprocal lattice vectors
     7.579637008  0.035702389 -0.000153508     0.132166892 -0.049907612 -0.030983788
     3.519220771  9.310828587  0.014305841    -0.000506842  0.107595910 -0.001634629
     2.371269322  0.160903814  9.855895189     0.000002794 -0.000156953  0.101464008

 POSITION                                       TOTAL-FORCE (eV/Angst)
 -----------------------------------------------------------------------------------
      9.08371      4.41257      9.39884        -0.004168     -0.002293      0.000375
     10.62817      8.86207      8.44795        -0.002235      0.001565      0.002907
      6.57386      3.50335      3.51845        -0.000643      0.001460     -0.002652
      3.13862      1.34622      1.54373        -0.001498      0.002912     -0.000502
      7.43425      5.70041      5.97673         0.003464     -0.003348      0.000195
      8.15855      4.22535      8.45128         0.000880      0.000775      0.000585
      8.88090      7.93416      4.46672         0.001632     -0.004602      0.000433
     10.19723      3.81711      9.01740        -0.003049      0.000519      0.003313
      4.69050      8.79078      3.42970        -0.002495      0.000448     -0.000336
      9.01414      1.61655      5.53380         0.001869     -0.001193      0.002392
      4.37690      6.08948      1.31936        -0.002039      0.004591     -0.002961
      5.04614      0.60064      6.54826         0.002288     -0.000035     -0.002945
      3.43315      4.07171      0.49045        -0.000356     -0.000814      0.001396
      3.56121      4.00932      2.88441         0.000876      0.003890     -0.000438
      6.54394      6.91292      8.15236        -0.002111     -0.001884     -0.000273
     10.79679      5.92845      7.00836         0.000633     -0.000896     -0.000407
      8.06809      1.17771      0.99211        -0.001500     -0.004126      0.002372
      5.35802      4.95579      5.10252         0.001954     -0.002011      0.000078
      5.53285      1.06814      0.63274        -0.002132      0.001629      0.000348
      8.10318      8.95845      9.24192        -0.000330      0.000128      0.001878
      8.63473      4.30825      4.45225         0.001246      0.001193     -0.003008
      3.44890      6.62036      4.03003         0.005919     -0.000343      0.007016
      6.91938      3.39991      5.88905         0.004102     -0.003242     -0.003683
      6.13252      2.01835      8.66373        -0.002266      0.000366     -0.001222
     10.10978      8.12794      2.21232         0.000153     -0.012366     -0.000967
      2.55938      1.02171      7.87092         0.003871     -0.000639      0.000290
      7.48416      8.16179      1.27608        -0.000751      0.005388      0.000721
      7.00066      5.85418      3.61057        -0.001465      0.001161      0.000735
      3.60440      2.98647      6.30717         0.001303     -0.000546     -0.000344
      6.62215      0.83906      3.77702        -0.004261     -0.001983     -0.008886
      6.28448      3.74104      0.68208         0.002521      0.001824     -0.002397
     10.93224      8.60863      5.70070        -0.002184      0.006845     -0.000850
      9.28283      5.71582      9.54815         0.000349     -0.000395      0.001028
      3.72589      1.17368      4.16230        -0.002544     -0.000187      0.000397
      8.86998      4.14362      1.57026         0.003263     -0.001871      0.001274
      6.47567      8.49910      5.80643         0.000046     -0.001333      0.003055
      9.69890      6.07535      0.06754        -0.001643     -0.004004     -0.001647
      5.04500      2.19134      2.62069        -0.000382      0.000697     -0.000332
      7.15462      1.36469      6.71922        -0.000861     -0.001286      0.000520
      6.83168      8.02899      3.46048        -0.001020      0.000406     -0.000101
      3.12368      4.73400      5.05675         0.000416      0.001391      0.000483
      6.98979      4.62509      4.71451        -0.000179     -0.000077      0.002148
     10.57048      8.37364      3.94568         0.002254      0.006148      0.005321
      2.81038      5.23839      1.62052        -0.003516      0.001928     -0.002254
      3.85026      0.34357      0.03390         0.001199     -0.003036     -0.001026
      3.22931      1.09493      6.04737        -0.002447     -0.000286      0.000821
      8.76957      7.45842      7.04815        -0.000558      0.001842     -0.000137
      8.77590      2.05251      2.92639         0.002505      0.001589     -0.000623
      5.24470      5.05847      7.66507         0.001228      0.002553     -0.001949
      5.69649      8.77915      9.73046         0.002660      0.001549     -0.000142
 -----------------------------------------------------------------------------------
    total drift:                                0.013662      0.015520     -0.009066
```

The levels, in eV, are:

```
on the mesh  k = 0.3333 0.0000 0.5000  spin 1  highest filled -0.2958  lowest empty 2.1592
on the mesh  k = 0.0000 0.5000 0.5000  spin 1  highest filled -0.3044  lowest empty 2.1456
```

The gap is 2.1456 − (-0.2958) = 2.4414 eV.

Step 2:

```
point 1
DAV:  41    -0.607780127674E+03   -0.98035E-06   -0.81854E-07  5520   0.102E-02
   1 F= -.60778013E+03 E0= -.60778013E+03  d E =-.127663-109  mag=     3.0000
  in kB       0.60232    -2.65810    -8.25442     3.23175     0.32504    33.16732
  largest force 1358.3 meV/Å
point 2
DAV:  14    -0.608023488195E+03    0.16617E-06   -0.43126E-06  6225   0.153E-02
   1 F= -.60802349E+03 E0= -.60802349E+03  d E =-.453765-128  mag=     3.0000
  in kB      -4.24134    -4.24118    -3.58638     0.01276     0.06622    11.01632
  largest force 216.4 meV/Å
point 3
DAV:  12    -0.608027751037E+03   -0.17754E-05   -0.32027E-06  5805   0.205E-02
   1 F= -.60802775E+03 E0= -.60802775E+03  d E =-.279351-130  mag=     3.0000
  in kB      -2.88323    -3.56778    -2.78463     0.12864    -0.04962    11.41152
  largest force 79.1 meV/Å
point 4
DAV:  11    -0.608032858584E+03   -0.69951E-06   -0.19641E-06  5700   0.113E-02
   1 F= -.60803286E+03 E0= -.60803286E+03  d E =-.611279-127  mag=     3.0000
  in kB      -4.24683    -4.08135    -4.01468     0.06814    -0.00507    11.62364
  largest force 20.6 meV/Å
point 5
DAV:   9    -0.608033206532E+03    0.68736E-07   -0.92254E-06  8100   0.141E-02
   1 F= -.60803321E+03 E0= -.60803321E+03  d E =-.134170-126  mag=     3.0000
  in kB      -4.35931    -4.25658    -4.15748     0.09127    -0.05208    11.50232
  largest force 14.1 meV/Å
point 6
DAV:   8    -0.608033478114E+03   -0.19962E-05   -0.71338E-06  7605   0.199E-02
   1 F= -.60803348E+03 E0= -.60803348E+03  d E =-.265690-127  mag=     3.0000
  in kB      -4.31118    -4.31791    -4.10594     0.08971    -0.02503    11.40954
  largest force 21.7 meV/Å
point 7
DAV:   8    -0.608033583295E+03    0.44346E-06   -0.31557E-06  6600   0.174E-02
   1 F= -.60803358E+03 E0= -.60803358E+03  d E =-.323853-127  mag=     3.0000
  in kB      -4.16225    -4.26143    -4.00004     0.06722    -0.00729    11.32037
  largest force 35.4 meV/Å
point 8
DAV:  10    -0.608032770664E+03   -0.11104E-05   -0.79570E-06  8115   0.149E-02
   1 F= -.60803277E+03 E0= -.60803277E+03  d E =-.215603-127  mag=     3.0000
  in kB      -4.32338    -4.36915    -4.11077    -0.02195     0.02212    11.13020
  largest force 84.3 meV/Å
point 9
DAV:   9    -0.608033681575E+03    0.14340E-05   -0.15816E-05 10380   0.211E-02
   1 F= -.60803368E+03 E0= -.60803368E+03  d E =-.160319-126  mag=     3.0000
  in kB      -4.14594    -4.10744    -3.94962     0.04262     0.03449    11.35286
  largest force 12.2 meV/Å
```

The last point's cell, positions and forces are:

```
  volume of cell :      692.41
      direct lattice vectors                 reciprocal lattice vectors
     7.564579847  0.070794527 -0.000092787     0.132666543 -0.050411771 -0.023898638
     3.554399587  9.339764026  0.029954213    -0.001005686  0.107457742 -0.001847692
     1.842656671  0.186368830  9.835862104     0.000004314 -0.000327728  0.101674171

 POSITION                                       TOTAL-FORCE (eV/Angst)
 -----------------------------------------------------------------------------------
      8.62025      4.41079      9.34815        -0.008221      0.002211     -0.008741
     10.20564      8.95895      8.51225        -0.000859     -0.000865     -0.001088
      6.33357      3.56619      3.50894         0.000491      0.001185     -0.000273
      3.02380      1.35806      1.53419         0.000178      0.000375     -0.000465
      7.17455      5.70670      6.02387        -0.000257     -0.000364     -0.000402
      7.72132      4.17005      8.38768         0.001747      0.002223      0.006173
      8.68638      7.99489      4.41412         0.000856      0.000403      0.001289
      9.76088      3.85173      8.99839         0.004264     -0.004200     -0.002193
      4.52817      8.87279      3.46644         0.000218     -0.001888     -0.000388
      8.66157      1.64404      5.46096         0.000251     -0.000752     -0.000758
      4.36420      6.11065      1.36965         0.000568     -0.001000     -0.001033
      4.70743      0.67278      6.54981         0.000873     -0.002000     -0.001726
      3.41533      4.08460      0.55882         0.001397     -0.003555     -0.001629
      3.42469      4.07758      2.94596        -0.000143     -0.001955      0.001970
      6.14214      6.96130      8.13202         0.000479     -0.001993     -0.000691
     10.45488      6.02005      7.00388         0.000707     -0.000218     -0.000139
      8.02490      1.21026      0.90697         0.000171      0.000597      0.000693
      5.09336      4.96960      5.13508        -0.000244      0.000943      0.001190
      5.47863      1.08745      0.74768         0.000281      0.001441      0.000718
      7.62751      9.04448      9.17188         0.002633     -0.002769     -0.001886
      8.37566      4.35115      4.46644        -0.000723      0.000823     -0.000525
      3.31420      6.68470      4.06952        -0.000716     -0.001497     -0.001260
      6.65257      3.40801      5.88147        -0.000543      0.001304     -0.000629
      5.68148      2.08405      8.67968         0.000117     -0.000427      0.000406
     10.02178      8.17248      2.19222        -0.000384     -0.001920      0.001226
      2.09232      1.00913      7.80496         0.001015     -0.000245     -0.000571
      7.39687      8.20296      1.30374         0.000170      0.000483     -0.000485
      6.73354      5.91434      3.66942         0.000401     -0.001928      0.001649
      3.19629      3.02133      6.31661         0.000520      0.000487     -0.000620
      6.38525      0.88533      3.70782         0.001029      0.001076      0.001212
      6.33959      3.72314      0.65082        -0.002422     -0.001982      0.005032
     10.66744      8.71939      5.71252         0.001637     -0.001305      0.001470
      8.76795      5.72482      9.47306         0.001014      0.005695      0.003543
      3.46364      1.24388      4.17109         0.001757      0.000776     -0.001709
      8.79813      4.26466      1.57742         0.000450     -0.000391      0.000100
      6.24322      8.54740      5.77458         0.000625     -0.000827      0.000176
      9.72126      6.12925      0.02407         0.002413     -0.002412     -0.000384
      4.82598      2.23302      2.66088        -0.002368      0.000109      0.002266
      6.85085      1.40934      6.77754         0.001203     -0.002293     -0.000202
      6.64233      8.07612      3.43575         0.001021     -0.001578     -0.000864
      2.84898      4.80282      5.06131         0.000653     -0.000540     -0.001081
      6.72991      4.65586      4.74038         0.000978     -0.001173     -0.001376
     10.38683      8.46002      3.94330        -0.002518      0.002042     -0.000863
      2.76839      5.29181      1.63616        -0.003938      0.007916     -0.000697
      3.83076      0.37246      0.06097        -0.003280      0.000135     -0.001946
      2.88347      1.12534      6.02680        -0.004661      0.003205      0.005138
      8.42299      7.54565      7.02614         0.001186      0.001702     -0.000035
      8.55679      2.12195      2.88138         0.000557      0.001554     -0.000907
      4.89235      5.08376      7.68097         0.001958      0.000827     -0.000081
      5.22890      8.79454      9.69109        -0.002540      0.002566      0.001395
 -----------------------------------------------------------------------------------
    total drift:                                0.010689      0.001974      0.004368
```

The levels, in eV, are:

```
on the mesh  k = 0.0000 0.0000 0.5000  spin 2  highest filled -0.2541  lowest empty 2.7413
on the mesh  k = 0.0000 0.5000 0.5000  spin 1  highest filled -0.2551  lowest empty 2.1566
```

The gap is 2.1566 − (-0.2541) = 2.4107 eV.

Step 3:

```
point 1
DAV:  99    -0.606166617099E+03   -0.97417E-06   -0.51771E-06  6225   0.102E-02
   1 F= -.60616662E+03 E0= -.60616662E+03  d E =-.214563E-84  mag=     1.0000
  in kB       0.66078    -3.19285    -9.22930     3.23428     0.91179    39.72811
  largest force 1319.8 meV/Å
point 2
DAV:  14    -0.606416743821E+03   -0.24066E-05   -0.11194E-05  7140   0.277E-02
   1 F= -.60641674E+03 E0= -.60641674E+03  d E =-.342267-101  mag=     1.0000
  in kB      -3.41372    -4.31799    -3.73389     0.10300    -0.02082    17.44695
  largest force 205.1 meV/Å
point 3
DAV:  11    -0.606422429267E+03   -0.17206E-05   -0.41923E-06  6120   0.204E-02
   1 F= -.60642243E+03 E0= -.60642243E+03  d E =-.268860-104  mag=     1.0000
  in kB      -3.86243    -4.12968    -3.58279     0.12616     0.06503    17.13356
  largest force 42.0 meV/Å
point 4
DAV:  10    -0.606425006408E+03   -0.22644E-05   -0.24513E-05 11160   0.246E-02
   1 F= -.60642501E+03 E0= -.60642501E+03  d E =-.308474-102  mag=     1.0000
  in kB      -4.72936    -4.15699    -4.27007    -0.01747    -0.04846    16.92625
  largest force 71.5 meV/Å
point 5
DAV:   9    -0.606426074531E+03   -0.11663E-05   -0.22827E-05 12135   0.308E-02
   1 F= -.60642607E+03 E0= -.60642607E+03  d E =-.102084E-99  mag=     1.0000
  in kB      -4.56630    -4.20396    -4.34182     0.11509    -0.11479    16.87857
  largest force 40.9 meV/Å
point 6
DAV:  11    -0.606424804658E+03   -0.34208E-06   -0.12817E-05 10245   0.202E-02
   1 F= -.60642480E+03 E0= -.60642480E+03  d E =-.222644E-89  mag=     1.0000
  in kB      -4.30235    -4.46445    -4.46390     0.18459    -0.10300    16.46022
  largest force 71.5 meV/Å
point 7
DAV:  10    -0.606426713113E+03   -0.43918E-07   -0.26887E-06  5760   0.148E-02
   1 F= -.60642671E+03 E0= -.60642671E+03  d E =-.948250E-86  mag=     1.0000
  in kB      -4.13918    -4.44953    -4.29665     0.16082     0.03323    16.47622
  largest force 52.1 meV/Å
point 8
DAV:  13    -0.606420676932E+03   -0.13300E-05   -0.48376E-06  6120   0.243E-02
   1 F= -.60642068E+03 E0= -.60642068E+03  d E =-.171609E-92  mag=     1.0000
  in kB      -3.75320    -4.01402    -3.47584    -0.13780     0.31835    16.69685
  largest force 86.0 meV/Å
point 9
DAV:  12    -0.606427588460E+03   -0.16239E-05   -0.44036E-06  6900   0.136E-02
   1 F= -.60642759E+03 E0= -.60642759E+03  d E =-.545698E-87  mag=     1.0000
  in kB      -4.09097    -4.16392    -3.96074     0.08287    -0.01660    16.46050
  largest force 17.2 meV/Å
```

The last point's cell, positions and forces are:

```
  volume of cell :      690.29
      direct lattice vectors                 reciprocal lattice vectors
     7.547845825  0.096888653  0.000095594     0.133138680 -0.050662553 -0.016755524
     3.576732182  9.381502890  0.054341291    -0.001375153  0.107129710 -0.002192302
     1.315758087  0.217388695  9.797654374     0.000006328 -0.000593685  0.102077568

 POSITION                                       TOTAL-FORCE (eV/Angst)
 -----------------------------------------------------------------------------------
      8.19281      4.37154      9.28177        -0.000272      0.001848     -0.005790
      9.76752      9.09931      8.59359         0.000236      0.000590     -0.000357
      6.06273      3.65517      3.50322         0.001695      0.000770      0.003881
      2.86643      1.44485      1.47706         0.003275     -0.002917      0.000119
      6.97681      5.69609      6.07444        -0.001914     -0.000415     -0.004283
      7.32222      4.03094      8.33022        -0.014026     -0.004809     -0.008337
      8.45424      8.06870      4.38235         0.002110      0.000806      0.002810
      9.36302      3.84812      8.98193         0.009203     -0.002193      0.001994
      4.31791      8.96135      3.49196        -0.000158      0.001425      0.002164
      8.29758      1.66890      5.37747         0.003811      0.003400      0.000788
      4.33740      6.22801      1.43620         0.002755     -0.000952     -0.002594
      4.35569      0.72192      6.51968        -0.002904     -0.002191     -0.000561
      3.47132      4.14791      0.65017        -0.001097     -0.004301     -0.002882
      3.32009      4.19692      3.01873        -0.002634     -0.000574      0.002530
      5.75392      6.97662      8.10143        -0.002032     -0.001760     -0.000607
     10.12596      6.10000      6.99180        -0.001474      0.000776      0.000259
      7.93604      1.17651      0.82797        -0.000582      0.000239      0.000910
      4.85207      5.04689      5.18870        -0.003069     -0.001936      0.001006
      5.36511      1.20811      0.86463         0.002127      0.001782      0.002905
      7.15434      9.13603      9.08679         0.000563     -0.003324     -0.002549
      8.11739      4.36113      4.46123        -0.001433      0.001079      0.003302
      3.11909      6.76072      4.09229         0.001548     -0.002670      0.003290
      6.36538      3.42218      5.86637         0.001608     -0.002727      0.002298
      5.18605      2.17337      8.64323         0.000598      0.001757     -0.001169
      9.87161      8.25543      2.18522         0.000034     -0.002465      0.001521
      1.64070      0.99845      7.72231         0.002703      0.000904     -0.002795
      7.28213      8.33453      1.36591         0.001961     -0.003351     -0.000201
      6.50251      5.98900      3.73723        -0.000279     -0.000146      0.001845
      2.80589      3.04595      6.28418        -0.000296     -0.000651      0.000394
      6.12466      0.92894      3.67613         0.000335     -0.000340     -0.000238
      6.43682      3.70914      0.64595         0.000718     -0.006875      0.008551
     10.37771      8.81202      5.72414         0.001468      0.002361      0.002957
      8.27880      5.69768      9.32995         0.001884      0.015921     -0.000896
      3.15771      1.29171      4.14857         0.001483     -0.001168      0.000462
      8.78382      4.35079      1.57828        -0.002888     -0.004942      0.000969
      5.95895      8.60259      5.75280         0.001083      0.003144      0.001037
     11.05597      6.38123      9.78445         0.000916      0.000491     -0.002250
      4.57347      2.28785      2.71699        -0.002430      0.003373      0.002869
      6.52088      1.44711      6.79903        -0.000956      0.003960     -0.009361
      6.41064      8.13475      3.42747        -0.007460     -0.015464     -0.001536
      2.57573      4.87775      5.05982         0.003796     -0.001105     -0.000669
      6.48273      4.69667      4.76686         0.002139     -0.000023     -0.005642
     10.15723      8.55117      3.94300        -0.003241      0.000314     -0.007136
      2.73801      5.36546      1.66271        -0.001021      0.008792      0.005719
      3.78893      0.44721      0.08279        -0.001167      0.003348     -0.000015
      2.52525      1.14611      5.98529        -0.002245     -0.000559      0.005858
      8.10469      7.62964      7.00131         0.001384      0.001550     -0.000098
      8.28175      2.15398      2.81702         0.002370      0.003483     -0.004986
      4.54164      5.07873      7.69669         0.003397      0.001539      0.000031
      4.77858      8.77098      9.61524        -0.001621      0.004207      0.004483
 -----------------------------------------------------------------------------------
    total drift:                                0.012468      0.003942      0.001113
```

The levels, in eV, are:

```
on the mesh  k = 0.0000 0.5000 0.5000  spin 2  highest filled -0.1705  lowest empty 2.5073
on the mesh  k = 0.0000 0.0000 0.5000  spin 1  highest filled -0.1731  lowest empty 1.9867
```

The gap is 1.9867 − (-0.1705) = 2.1572 eV.

Step 4:

```
point 1
DAV:  34    -0.606990370960E+03   -0.12237E-05   -0.13373E-05  8544   0.203E-02
   1 F= -.60699037E+03 E0= -.60699037E+03  d E =-.883994E-38  mag=    -2.9990
  in kB       1.82256    -2.35694    -7.58874     3.51938     1.48726    45.80831
  largest force 1303.5 meV/Å
point 2
DAV:  13    -0.607267697883E+03    0.90272E-06   -0.81824E-06  7416   0.203E-02
   1 F= -.60726770E+03 E0= -.60726770E+03  d E =-.272009E-38  mag=    -3.0000
  in kB      -2.42842    -4.02878    -3.59796    -0.08180     0.04972    23.14948
  largest force 190.9 meV/Å
point 3
DAV:  13    -0.607282508873E+03   -0.18679E-05   -0.54667E-06  6856   0.255E-02
   1 F= -.60728251E+03 E0= -.60728251E+03  d E =-.341000E-43  mag=    -3.0000
  in kB      -4.95465    -4.99623    -4.96877    -0.13808    -0.63418    19.77601
  largest force 156.4 meV/Å
point 4
DAV:  11    -0.607289543295E+03   -0.11022E-05   -0.59947E-06  6928   0.154E-02
   1 F= -.60728954E+03 E0= -.60728954E+03  d E =-.115621E-27  mag=    -3.0000
  in kB      -5.24643    -4.15741    -4.23571     0.04474    -0.11967    19.13744
  largest force 142.6 meV/Å
point 5
DAV:  11    -0.607297308198E+03   -0.90178E-06   -0.62342E-06  6688   0.182E-02
   1 F= -.60729731E+03 E0= -.60729731E+03  d E =-.569485E-27  mag=    -3.0000
  in kB      -5.12102    -4.01450    -4.49186    -0.07353    -0.09692    18.85585
  largest force 110.2 meV/Å
point 6
DAV:  33    -0.607297311485E+03    0.23916E-06   -0.15697E-05  8872   0.186E-02
   1 F= -.60729731E+03 E0= -.60729731E+03  d E =-.171573E-20  mag=    -3.0005
  in kB      -5.33099    -4.17405    -4.70384    -0.07260    -0.10270    18.85095
  largest force 111.2 meV/Å
point 7
DAV:  10    -0.607301863050E+03   -0.15543E-05   -0.11343E-05  8352   0.263E-02
   1 F= -.60730186E+03 E0= -.60730186E+03  d E =-.313533E-34  mag=    -3.0000
  in kB      -4.49703    -4.13737    -4.28326     0.03343    -0.03467    18.85745
  largest force 18.4 meV/Å
point 8
DAV:  11    -0.607304434019E+03    0.13999E-06   -0.23460E-06  5324   0.164E-02
   1 F= -.60730443E+03 E0= -.60730443E+03  d E =-.352123E-27  mag=    -3.0000
  in kB      -3.84639    -4.11162    -3.94814     0.04082    -0.04013    18.94504
  largest force 54.8 meV/Å
point 9
DAV:  13    -0.607306811024E+03    0.55629E-06   -0.41483E-06  6416   0.219E-02
   1 F= -.60730681E+03 E0= -.60730681E+03  d E =-.136179E-27  mag=    -3.0000
  in kB      -4.01720    -4.69119    -4.09760     0.04261    -0.25661    18.41844
  largest force 84.6 meV/Å
point 10
DAV:  10    -0.607309409802E+03   -0.12524E-05   -0.20246E-05 11212   0.198E-02
   1 F= -.60730941E+03 E0= -.60730941E+03  d E =-.243230E-27  mag=    -3.0000
  in kB      -4.03771    -4.44424    -3.92468     0.00881    -0.26368    17.41898
  largest force 36.7 meV/Å
point 11
DAV:  58    -0.607309408766E+03    0.78742E-06   -0.18404E-06  5032   0.157E-02
   1 F= -.60730941E+03 E0= -.60730941E+03  d E =-.306884E-43  mag=    -3.0001
  in kB      -4.10010    -4.47455    -3.96593    -0.00865    -0.26877    17.41245
  largest force 36.5 meV/Å
point 12
DAV:  10    -0.607310625347E+03   -0.13002E-06   -0.10038E-05  7336   0.202E-02
   1 F= -.60731063E+03 E0= -.60731063E+03  d E =-.157629E-39  mag=    -3.0000
  in kB      -4.18967    -4.14223    -3.98519     0.05554    -0.04701    16.94023
  largest force 12.0 meV/Å
point 13
DAV:   9    -0.607310981835E+03    0.18162E-05   -0.86482E-06  7192   0.199E-02
   1 F= -.60731098E+03 E0= -.60731098E+03  d E =-.148255E-35  mag=    -3.0000
  in kB      -4.26043    -4.12297    -4.04618     0.05209     0.03918    16.96237
  largest force 11.0 meV/Å
point 14
DAV:   7    -0.607311193279E+03    0.18664E-05   -0.89926E-06  8200   0.231E-02
   1 F= -.60731119E+03 E0= -.60731119E+03  d E =-.281857E-34  mag=    -3.0000
  in kB      -4.15595    -4.13226    -4.03422     0.07103     0.01686    16.86423
  largest force 19.0 meV/Å
point 15
DAV:  52    -0.607311190051E+03   -0.12096E-05   -0.31457E-06  6528   0.334E-02
   1 F= -.60731119E+03 E0= -.60731119E+03  d E =-.264555E-42  mag=    -3.0003
  in kB      -4.34971    -4.30102    -4.20555     0.04630    -0.01552    16.85215
  largest force 10.2 meV/Å
point 16
DAV:   8    -0.607311488760E+03   -0.10033E-05   -0.79842E-06  7160   0.312E-02
   1 F= -.60731149E+03 E0= -.60731149E+03  d E =-.773165E-41  mag=    -3.0000
  in kB      -4.12773    -4.05340    -3.90509     0.04588    -0.03222    16.77843
  largest force 5.8 meV/Å
```

The last point's cell, positions and forces are:

```
  volume of cell :      689.16
      direct lattice vectors                 reciprocal lattice vectors
     7.487581006  0.059710094  0.000109521     0.133948743 -0.049422185 -0.009700762
     3.498050293  9.470099150  0.054268332    -0.000844636  0.105920579 -0.002281357
     0.785826164  0.216244867  9.749041682     0.000003197 -0.000589055  0.102586993

 POSITION                                       TOTAL-FORCE (eV/Angst)
 -----------------------------------------------------------------------------------
      7.82826      4.23041      9.13038         0.000719      0.000696     -0.001931
      9.21598      9.26972      8.76341         0.000711     -0.001466     -0.000077
      5.68554      3.67094      3.50238         0.000101      0.001514     -0.000227
      2.59060      1.71725      1.26895        -0.000304      0.001065      0.001764
      6.84833      5.65571      6.00704        -0.000469      0.000220     -0.001470
      7.03164      3.81960      8.14851         0.001670      0.003110      0.000544
      7.96834      8.11182      4.38821         0.003409      0.000396     -0.000042
      9.03152      3.72646      8.93481         0.001288      0.002443     -0.004866
      3.89979      9.07143      3.55568        -0.003017     -0.000978      0.000542
      7.85992      1.63576      5.30089        -0.000950     -0.001155     -0.000671
      4.21616      6.58028      1.49797         0.000972      0.001188      0.001512
      3.97086      0.69658      6.44449         0.000067     -0.000632     -0.001291
      3.60388      4.34272      0.79140        -0.002022      0.001365     -0.000597
      3.17885      4.42013      3.11329         0.000945      0.000985      0.000702
      5.44954      6.83794      8.03746         0.002021     -0.001656      0.000048
      9.77188      6.10570      6.99166        -0.000303     -0.000418      0.000235
      7.72308      0.79952      0.84461         0.000178     -0.004015      0.000930
      4.61196      5.17534      5.23624         0.000385      0.000395     -0.001246
      5.12395      1.49747      1.05034         0.002139     -0.000467      0.002994
      6.62097      9.24836      8.95287        -0.001340     -0.000195     -0.000999
      7.79341      4.23904      4.37078         0.000007      0.001459     -0.000624
     10.21948      6.92466      4.14316        -0.002740      0.001487      0.000446
      6.00565      3.43345      5.84773        -0.000042      0.000106     -0.000684
      4.70990      2.24361      8.53629         0.002625      0.000930     -0.000950
      9.43442      8.30265      2.21276        -0.001708      0.000680      0.003110
      1.25827      1.05251      7.65650        -0.000214      0.000496     -0.002308
      6.92866      8.70459      1.50449        -0.000488     -0.004526      0.000106
      6.25627      5.97243      3.69923         0.000448     -0.000637     -0.000462
      2.47337      3.03715      6.13350        -0.000100      0.000854     -0.001047
      5.71076      0.90013      3.70550         0.000083     -0.003220      0.001921
      6.53901      3.60630      0.53429         0.004574     -0.000135     -0.001032
      9.86785      8.87007      5.77257        -0.001299     -0.001118     -0.000802
      7.87097      5.55590      9.12858         0.001700     -0.000316      0.002420
      2.72851      1.20192      4.05596         0.001513     -0.000699      0.001079
      8.76144      4.37362      1.55627         0.000372      0.001358      0.001585
      5.47265      8.66269      5.79320        -0.000441      0.000389      0.000581
     10.46901      6.35152      9.68653        -0.001228     -0.000149      0.002711
      4.13659      2.35105      2.83203         0.001767      0.000065      0.000208
      6.12111      1.45055      6.78436        -0.001110     -0.001191     -0.000275
      5.91051      8.08948      3.38933        -0.001005     -0.000135     -0.000498
      2.21038      4.96445      5.06592        -0.001239      0.002121      0.003530
      6.20115      4.69245      4.74157        -0.000056     -0.000056     -0.001227
      9.67096      8.60812      3.95929         0.002105     -0.000648     -0.002931
      2.65945      5.49970      1.68934        -0.002059     -0.000328     -0.001160
      3.70084      0.61019      0.11884        -0.004844      0.002801      0.000101
      2.14005      1.12826      5.91591        -0.001212     -0.005645     -0.000058
      7.72624      7.68848      6.97486         0.000442      0.000111     -0.002566
      7.82481      2.02906      2.72165         0.000633     -0.001066      0.001006
      4.17072      4.97025      7.67728         0.000781      0.003796      0.000672
      4.28648      8.64381      9.35532        -0.003465      0.000822      0.001293
 -----------------------------------------------------------------------------------
    total drift:                                0.006273      0.007895      0.001470
```

The levels, in eV, are:

```
on the mesh  k = 0.0000 0.0000 0.5000  spin 2  highest filled -0.1265  lowest empty 2.2151
on the mesh  k = 0.0000 0.5000 0.5000  spin 2  highest filled -0.1298  lowest empty 2.2081
```

The gap is 2.2081 − (-0.1265) = 2.3346 eV.

Step 5:

```
point 1
DAV:  54    -0.606591312959E+03    0.43366E-05   -0.16366E-05  6184   0.349E-02
   1 F= -.60659131E+03 E0= -.60659131E+03  d E =-.189060E-19  mag=     3.0051
  in kB      -0.65628    -3.89053    -7.66260     3.75538     2.61916    46.00483
  largest force 1232.7 meV/Å
point 2
DAV:  36    -0.606591294595E+03   -0.85980E-06   -0.91874E-07  5520   0.966E-03
   1 F= -.60659129E+03 E0= -.60659129E+03  d E =-.162917E-49  mag=    -2.9999
  in kB      -0.52746    -3.64813    -7.39420     3.72825     2.69589    46.01810
  largest force 1231.5 meV/Å
point 3
DAV:  13    -0.606907258360E+03   -0.98450E-06   -0.13247E-05  9585   0.237E-02
   1 F= -.60690726E+03 E0= -.60690726E+03  d E =-.973132E-79  mag=    -3.0000
  in kB      -3.31669    -4.62127    -3.46622     0.17576    -0.66265    20.41706
  largest force 189.4 meV/Å
point 4
DAV:  12    -0.606961285845E+03   -0.11375E-05   -0.40042E-06  6645   0.138E-02
   1 F= -.60696129E+03 E0= -.60696129E+03  d E =-.177684E-91  mag=    -3.0000
  in kB      -4.64738    -3.82263    -4.08742     0.00431    -1.23592    16.22286
  largest force 156.8 meV/Å
point 5
DAV:  12    -0.607010943845E+03   -0.92167E-06   -0.50541E-06  7050   0.160E-02
   1 F= -.60701094E+03 E0= -.60701094E+03  d E =-.395322-105  mag=    -3.0000
  in kB      -5.39996    -3.20758    -4.82903     0.14888    -1.36688    12.94928
  largest force 227.1 meV/Å
point 6
DAV:  13    -0.607045561079E+03   -0.18523E-05   -0.98570E-06  8325   0.188E-02
   1 F= -.60704556E+03 E0= -.60704556E+03  d E =-.163357E-94  mag=    -3.0000
  in kB      -6.91902    -5.18404    -5.41085    -0.47700    -0.05581    11.13496
  largest force 457.2 meV/Å
point 7
DAV:  12    -0.607072876754E+03    0.11179E-05   -0.16859E-05 11760   0.341E-02
   1 F= -.60707288E+03 E0= -.60707288E+03  d E =-.571969E-78  mag=    -3.0000
  in kB      -6.94588    -7.91144    -7.49596    -1.32980     0.06408    11.26910
  largest force 406.2 meV/Å
point 8
DAV:  13    -0.607061512895E+03    0.15434E-05   -0.39328E-06  7605   0.251E-02
   1 F= -.60706151E+03 E0= -.60706151E+03  d E =-.117963E-54  mag=    -3.0000
  in kB      -5.98212    -3.99473    -2.75467     0.12972     1.39785     8.87043
  largest force 778.8 meV/Å
point 9
DAV:  14    -0.607091305145E+03   -0.77242E-06   -0.91548E-06  9105   0.149E-02
   1 F= -.60709131E+03 E0= -.60709131E+03  d E =-.501038E-75  mag=    -3.0000
  in kB      -2.09146    -2.51629    -3.09442     0.91802     0.43277    10.47719
  largest force 369.6 meV/Å
point 10
DAV:  11    -0.607107823287E+03   -0.10478E-05   -0.94515E-06 10530   0.175E-02
   1 F= -.60710782E+03 E0= -.60710782E+03  d E =-.422403E-72  mag=    -3.0000
  in kB      -5.32243    -4.19628    -4.91852     0.36233    -0.15359     9.72292
  largest force 192.8 meV/Å
point 11
DAV:  12    -0.607119755815E+03   -0.17348E-05   -0.11102E-05  8775   0.220E-02
   1 F= -.60711976E+03 E0= -.60711976E+03  d E =-.245568E-59  mag=    -3.0000
  in kB      -4.84324    -4.63355    -4.08219    -0.27293     0.51494     9.28509
  largest force 241.1 meV/Å
point 12
DAV:  13    -0.607110130862E+03    0.14880E-05   -0.49562E-06  7695   0.229E-02
   1 F= -.60711013E+03 E0= -.60711013E+03  d E =-.793752E-63  mag=    -3.0000
  in kB      -4.77465    -4.96418    -3.70986     0.53442    -0.34677     6.99708
  largest force 346.1 meV/Å
point 13
DAV:  12    -0.607129243745E+03   -0.23632E-05   -0.27603E-06  6180   0.136E-02
   1 F= -.60712924E+03 E0= -.60712924E+03  d E =-.246318E-65  mag=    -3.0000
  in kB      -4.11441    -3.98388    -4.24849     0.01932     0.27393     8.99138
  largest force 83.6 meV/Å
point 14
DAV:  11    -0.607130113147E+03   -0.16404E-06   -0.37255E-06  6570   0.194E-02
   1 F= -.60713011E+03 E0= -.60713011E+03  d E =-.819277E-59  mag=    -3.0000
  in kB      -4.15310    -4.08123    -4.46575     0.36829    -0.85247     8.36780
  largest force 274.4 meV/Å
point 15
DAV:  13    -0.607132342955E+03   -0.74266E-06   -0.11939E-06  5505   0.145E-02
   1 F= -.60713234E+03 E0= -.60713234E+03  d E =-.591941E-64  mag=    -3.0000
  in kB      -5.06492    -4.60268    -4.64841     0.23820    -0.33869     7.16211
  largest force 173.5 meV/Å
point 16
DAV:  12    -0.607128851521E+03   -0.58927E-06   -0.16980E-06  5550   0.116E-02
   1 F= -.60712885E+03 E0= -.60712885E+03  d E =-.565219E-67  mag=    -3.0000
  in kB      -5.02518    -6.04095    -4.21395    -0.02157     0.74373     8.48997
  largest force 385.4 meV/Å
point 17
DAV:  11    -0.607137484285E+03   -0.20210E-05   -0.21486E-05 12645   0.237E-02
   1 F= -.60713748E+03 E0= -.60713748E+03  d E =-.135605E-64  mag=    -3.0000
  in kB      -3.86186    -3.37062    -3.88018    -0.21031     0.04416     7.97637
  largest force 122.4 meV/Å
point 18
DAV:  10    -0.607138162924E+03   -0.17352E-05   -0.14927E-05 11040   0.197E-02
   1 F= -.60713816E+03 E0= -.60713816E+03  d E =-.673010E-70  mag=    -3.0000
  in kB      -3.90085    -4.98924    -4.42457     0.15244     0.07279     8.14675
  largest force 194.4 meV/Å
point 19
DAV:  10    -0.607140192842E+03   -0.48246E-06   -0.24197E-06  5520   0.174E-02
   1 F= -.60714019E+03 E0= -.60714019E+03  d E =-.134713E-68  mag=    -3.0000
  in kB      -4.61802    -4.51604    -4.03414    -0.11305     0.01615     7.97101
  largest force 119.0 meV/Å
```

The last point's cell, positions and forces are:

```
  volume of cell :      689.53
      direct lattice vectors                 reciprocal lattice vectors
     7.428366854  0.035212236 -0.000733797     0.134848583 -0.048480819 -0.003231156
     3.435762973  9.561604706 -0.076335979    -0.000496658  0.104756342 -0.000886444
     0.263027216  0.083529803  9.723841993     0.000006277  0.000818720  0.102832806

 POSITION                                       TOTAL-FORCE (eV/Angst)
 -----------------------------------------------------------------------------------
      7.59717      4.03193      8.86169        -0.015660      0.028113      0.015504
      8.82757      9.33773      8.81734         0.004354     -0.010196     -0.005133
      5.20203      3.60398      3.38928        -0.007028     -0.004807     -0.008341
      2.46760      1.86411      1.03677        -0.002665      0.014290      0.000900
      6.51368      5.58478      5.80511         0.000423     -0.001147      0.011732
      7.09052      3.56425      7.72867         0.024887      0.031891      0.016487
      7.46803      8.04655      4.38460         0.006138      0.001506      0.000830
      8.89987      3.81107      8.88883        -0.055189      0.015267      0.022958
      3.47744      8.99118      3.64449        -0.000139      0.001320      0.004343
      7.49611      1.57024      5.34807         0.003448     -0.003086      0.002205
      4.26382      7.02451      1.13200        -0.001168     -0.003165      0.002267
      3.67169      0.57908      6.41877         0.001193      0.001819     -0.005719
      3.33105      4.56429      0.66385         0.002623     -0.011935     -0.001099
      2.69383      4.35979      2.96424         0.003347      0.008709     -0.002208
      5.13633      6.66543      7.88669         0.003156     -0.005179      0.002298
      9.41564      5.89849      6.95646         0.009214     -0.002446      0.003249
      0.29311      0.26333      1.11395        -0.005589      0.000939      0.004647
      4.22886      5.15889      5.11345        -0.007313      0.001361      0.006799
      5.05543      1.71545      1.24345         0.010375      0.013012      0.003073
      6.25637      9.24754      8.76005         0.006649     -0.000959      0.000822
      7.34285      4.10468      4.17524         0.007601     -0.002882     -0.002784
      9.72824      6.84073      4.23999        -0.000831      0.000517     -0.000970
      5.57786      3.38407      5.72046        -0.005411     -0.008461      0.012107
      4.40984      2.18851      8.49132         0.010581      0.004441     -0.010187
      9.00359      8.13850      2.27728         0.010679     -0.003332      0.000029
      1.14948      1.22844      7.71464        -0.002727     -0.004430      0.011491
      6.81350      9.05124      1.46232        -0.007213     -0.003027      0.005628
      5.83235      5.90029      3.51722         0.003902      0.010820     -0.003962
      2.31678      2.94749      5.85802         0.002098      0.005878      0.005383
      5.29284      0.72165      3.80950        -0.002512     -0.001998      0.005685
      6.75573      3.32535      0.15570         0.051504      0.029797     -0.048726
      9.39042      8.83379      5.80852        -0.005839      0.002337     -0.003010
      7.33866      5.32927      8.94187         0.011985     -0.117341     -0.015896
      2.30464      0.89555      4.01503         0.010349     -0.000557     -0.016448
      8.34577      5.08419      1.54670         0.009403     -0.021876      0.001062
      5.00197      8.69153      5.97614        -0.002790     -0.002374     -0.001929
      9.46585      6.51416      0.03250        -0.004349     -0.017491      0.017540
      3.62902      2.24355      2.92935        -0.011883     -0.000749      0.018220
      5.76110      1.40253      6.78001        -0.002667     -0.003896      0.006261
      5.47850      8.00466      2.88400        -0.011018      0.003194     -0.001889
      9.18456      4.90500      4.97007        -0.008057      0.003251      0.000367
      5.78855      4.63354      4.57629         0.002843     -0.002579     -0.001655
      9.19169      8.51477      4.00732         0.005464      0.004675     -0.006635
      2.51577      5.73397      1.64327        -0.022930      0.053070     -0.024353
      3.77697      0.74824      0.14162        -0.002157     -0.009491     -0.021235
      1.84995      1.04934      5.91837        -0.002878     -0.001608      0.004743
      7.26804      7.63882      6.90404        -0.004672      0.005779      0.011480
      7.25482      1.75110      2.73998         0.002404      0.005986      0.002755
      3.88163      4.77307      7.48417        -0.001788     -0.002742     -0.009161
      3.90622      8.49544      9.03905        -0.010151     -0.000219     -0.009521
 -----------------------------------------------------------------------------------
    total drift:                                0.001156      0.000723      0.002146
```

The levels, in eV, are:

```
on the mesh  k = 0.3333 0.0000 0.0000  spin 2  highest filled -0.1583  lowest empty 2.2250
on the mesh  k = 0.0000 0.5000 0.5000  spin 2  highest filled -0.1712  lowest empty 2.2121
```

The gap is 2.2121 − (-0.1583) = 2.3704 eV.

The table follows the longest of each kind of bond that the unstrained crystal has, which are the contacts within 1.2 times an atom's nearest distance and under 1 Å longer than the sum of the covalent radii, or else under 1.1 times that sum, counting only a cation's distances to anions. Together, the steps are:

| strain (%) | stress (GPa) | energy (meV/atom) | volume (Å³/atom) | space group | gap on the mesh (eV) | cell's moment (μB) | largest atom's moment (μB) | longest C–F (Å) | longest Mn–F (Å) | longest Na–F (Å) | longest Pb–F (Å) | longest Pt–F (Å) | longest Se–F (Å) | longest Si–F (Å) |
| --- | --- | --- | --- | --- | --- | --- | --- | --- | --- | --- | --- | --- | --- | --- |
| 0.00 | 0.004 | 0.00 | 13.905 | P1 | 2.445 | 3.00 | 2.50 | 1.336 | 1.835 | 2.652 | 2.959 | 1.963 | 1.926 | 1.717 |
| 5.33 | 0.551 | 1.20 | 13.886 | P1 | 2.441 | 3.00 | 2.50 | 1.337 | 1.834 | 2.774 | 2.808 | 1.963 | 1.916 | 1.717 |
| 10.63 | 1.135 | 5.07 | 13.848 | P1 | 2.411 | 3.00 | 2.50 | 1.337 | 1.836 | 2.924 | 2.853 | 1.965 | 1.903 | 1.717 |
| 15.90 | 1.646 | 37.19 | 13.806 | P1 | 2.157 | 1.00 | 0.84 | 1.334 | 1.838 | 3.128 | 3.042 | 1.970 | 1.897 | 1.720 |
| 21.03 | 1.678 | 19.51 | 13.783 | P1 | 2.335 | 3.00 | 2.50 | 1.329 | 1.843 | 3.553 | 3.741 | 1.978 | 1.905 | 1.733 |
| 26.08 | 0.797 | 22.94 | 13.791 | P1 | 2.370 | 3.00 | 2.50 | 1.326 | 1.849 | 4.317 | 4.254 | 1.971 | 2.232 | 1.731 |

At step 5 the atoms were still moving when the relaxation stopped, with a force of 119 meV/Å, so that row is no relaxed state. In the relaxed steps the other five stresses stay within 0.020 GPa of the unstrained cell's. The first step's rise in stress over its strain is 10.3 GPa, where the elastic tensor, calculated separately, gives 8.9 for a very small one. The work of a step is the mean of stress times volume at its two ends, times its logarithmic strain, summed over the components. Up to step 4 that comes to 19.2 meV per atom, against a rise in energy of 19.5.

The stress was at its highest in the last relaxed step, and the next step did not settle, so that stress, 1.68 GPa at a strain of 21.0%, is only a lower bound on this path's strength.

### All the loads

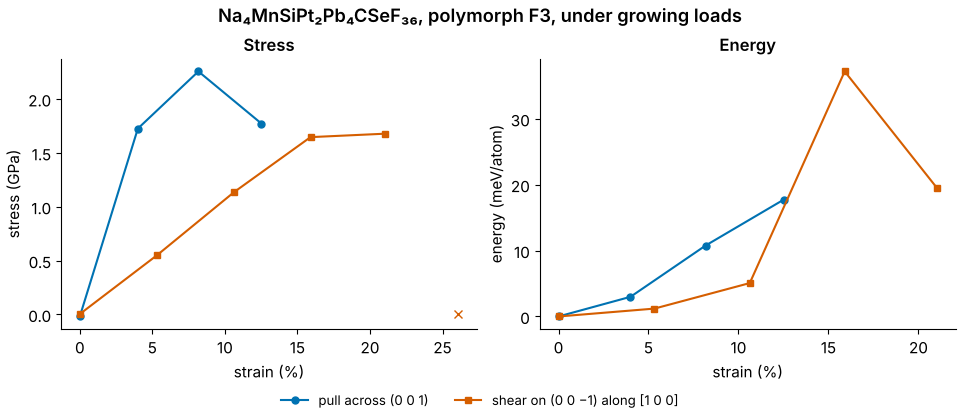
The stress (left) and the energy (right) of polymorph F3 along each load, with the other strains and the atoms relaxed at every step. A curve's peak, which lies near its highest point, is its ideal strength. A curve that ends without a peak gives only a lower bound on its strength. A cross at zero stress marks the strain of a further step, which isn't drawn since its atoms didn't settle.

In 1 of these cells the net moment differs from the unstrained one's, by up to 2.0 μB, so they aren't all in one magnetic state. In the shear on (0 0 −1) along [1 0 0], step 3 raises the energy by 32.1 meV per atom, though the stress does only 6.4 of work, so the atoms or electrons may be in a higher state from there on, and that strength is doubtful. In the shear on (0 0 −1) along [1 0 0], the atoms were still moving when the last step stopped, with a force of 119 meV/Å. By then one Pb–F contact had come from 3.07 Å at rest to a bond's 2.37, so the structure may have been changing into another. These strengths are for a perfect crystal at 0 K, with its symmetry kept, and along these loads alone. The weakest direction may be another, and vibrations and flaws would lower them all. Their ranges come from the steps' size alone, and leave out the k-mesh and the functional's error.

Further known sources of error: the choice of spin order or orbital filling.

